# Simulated properties of FeCuNiO3, polymorph S252

The nominal charges in FeCuNiO3 are Fe +2, Cu +2, Ni +2 and O -2. A structure search gave the polymorphs and their orderings their names. “The learned potential” is the interatomic potential of that search. Our DFT code, like VASP, is a plane-wave DFT code. These logs supplement a report on the compound, whose other calculations supply the inputs that aren't derived here.

S252, an ordered state, as relaxed in r²SCAN+rVV10 with no U, in fractional coordinates:
P1; a 2.997, b 5.177, c 32.339, α 92.9, β 92.6, γ 90.0
Fe 0.155 0.889 0.675
Fe 0.327 0.507 0.998
Fe 0.754 0.101 0.830
Fe 0.835 0.008 0.997
Fe 0.412 0.899 0.172
Fe 0.069 0.497 0.501
Fe 0.987 0.109 0.326
Fe 0.569 0.997 0.501
Cu 0.533 0.803 0.912
Cu 0.613 0.689 0.590
Cu 0.532 0.305 0.912
Cu 0.113 0.196 0.590
Cu 0.027 0.801 0.411
Cu 0.873 0.699 0.086
Cu 0.527 0.307 0.412
Cu 0.372 0.205 0.087
Ni 0.224 0.602 0.828
Ni 0.692 0.742 0.753
Ni 0.657 0.387 0.677
Ni 0.194 0.247 0.752
Ni 0.487 0.611 0.324
Ni 0.950 0.752 0.249
Ni 0.912 0.396 0.174
Ni 0.449 0.256 0.249
O 0.714 0.417 0.789
O 0.735 0.782 0.859
O 0.641 0.714 0.646
O 0.175 0.572 0.716
O 0.323 0.828 0.964
O 0.585 0.674 0.533
O 0.209 0.928 0.789
O 0.267 0.278 0.859
O 0.142 0.209 0.646
O 0.675 0.061 0.715
O 0.806 0.328 0.964
O 0.085 0.174 0.533
O 0.967 0.426 0.285
O 0.001 0.789 0.355
O 0.898 0.723 0.143
O 0.432 0.582 0.213
O 0.053 0.821 0.468
O 0.848 0.683 0.030
O 0.467 0.938 0.286
O 0.501 0.284 0.355
O 0.398 0.219 0.143
O 0.931 0.070 0.212
O 0.553 0.321 0.468
O 0.346 0.184 0.030
Fe has 6 O at 1.93–2.21 Å; Cu has 2 O at 1.82–1.85 Å; Ni has 6 O at 1.99–2.17 Å.
By those neighbours, the Fe polyhedra share edges with one another and form chains and sheets; no two Cu share an anion; the Ni polyhedra share corners and edges with one another and form sheets. All the bonds between cations and anions together form a three-dimensional network.

A calculation below may use another cell or other axes, or relax the structure again.

## Magnetism of FeCuNiO3, polymorph S252

These runs look for the magnetic ground state. They fix a Hubbard U, try several fillings of the open shells, and go on to compare spin orders where there are any to compare.

Starting structure, polymorph S252, as r²SCAN+rVV10 relaxed it
atoms  volume (Å³ an atom)
48     10.430

Our DFT code, linear response in r²SCAN+U, polymorph S252, in a first state, with U in = Cu 4.0 eV, Fe 4.0 eV, Ni 4.0 eV, cell repeated 2×1×1
Crystal: 96 atoms, lattice volume = 1001.246 Å³
Fe (atom 24 and its equivalents): n₀ = 5.7352, χ₀ = -0.1994 eV⁻¹, χ = -0.1085 eV⁻¹, U = 4.183 eV
Fe (atom 25 and its equivalents): n₀ = 5.7323, χ₀ = -0.1904 eV⁻¹, χ = -0.1063 eV⁻¹, U = 4.143 eV
Fe (atom 26 and its equivalents): n₀ = 5.7504, χ₀ = -0.2110 eV⁻¹, χ = -0.1113 eV⁻¹, U = 4.208 eV
Fe (atom 27 and its equivalents): n₀ = 5.7313, χ₀ = -0.1904 eV⁻¹, χ = -0.1063 eV⁻¹, U = 4.142 eV
Fe (atom 28 and its equivalents): n₀ = 5.7354, χ₀ = -0.1998 eV⁻¹, χ = -0.1085 eV⁻¹, U = 4.189 eV
Fe (atom 29 and its equivalents): n₀ = 5.7233, χ₀ = -0.1828 eV⁻¹, χ = -0.1044 eV⁻¹, U = 4.095 eV
Fe (atom 30 and its equivalents): n₀ = 5.7352, χ₀ = -0.1994 eV⁻¹, χ = -0.1085 eV⁻¹, U = 4.186 eV
Fe (atom 31 and its equivalents): n₀ = 5.7227, χ₀ = -0.1835 eV⁻¹, χ = -0.1046 eV⁻¹, U = 4.097 eV
Ni (atom 32 and its equivalents): n₀ = 8.2418, χ₀ = -0.0677 eV⁻¹, χ = -0.0516 eV⁻¹, U = 4.597 eV
Ni (atom 33 and its equivalents): n₀ = 8.2329, χ₀ = -0.0612 eV⁻¹, χ = -0.0482 eV⁻¹, U = 4.406 eV
Ni (atom 34 and its equivalents): n₀ = 8.2402, χ₀ = -0.0666 eV⁻¹, χ = -0.0510 eV⁻¹, U = 4.595 eV
Ni (atom 35 and its equivalents): n₀ = 8.2327, χ₀ = -0.0614 eV⁻¹, χ = -0.0483 eV⁻¹, U = 4.405 eV
Ni (atom 36 and its equivalents): n₀ = 8.2403, χ₀ = -0.0667 eV⁻¹, χ = -0.0510 eV⁻¹, U = 4.593 eV
Ni (atom 37 and its equivalents): n₀ = 8.2327, χ₀ = -0.0612 eV⁻¹, χ = -0.0482 eV⁻¹, U = 4.403 eV
Ni (atom 38 and its equivalents): n₀ = 8.2404, χ₀ = -0.0668 eV⁻¹, χ = -0.0511 eV⁻¹, U = 4.593 eV
Ni (atom 39 and its equivalents): n₀ = 8.2327, χ₀ = -0.0612 eV⁻¹, χ = -0.0482 eV⁻¹, U = 4.403 eV
Cu (atom 40 and its equivalents): n₀ = 9.7442, χ₀ = -0.0745 eV⁻¹, χ = -0.0458 eV⁻¹, U = 8.307 eV
Cu (atom 41 and its equivalents): n₀ = 9.7254, χ₀ = -0.0763 eV⁻¹, χ = -0.0462 eV⁻¹, U = 8.464 eV
Cu (atom 42 and its equivalents): n₀ = 9.7540, χ₀ = -0.0721 eV⁻¹, χ = -0.0447 eV⁻¹, U = 8.369 eV
Cu (atom 43 and its equivalents): n₀ = 9.7180, χ₀ = -0.0790 eV⁻¹, χ = -0.0473 eV⁻¹, U = 8.403 eV
Cu (atom 44 and its equivalents): n₀ = 9.7180, χ₀ = -0.0791 eV⁻¹, χ = -0.0473 eV⁻¹, U = 8.401 eV
Cu (atom 45 and its equivalents): n₀ = 9.7256, χ₀ = -0.0763 eV⁻¹, χ = -0.0462 eV⁻¹, U = 8.465 eV
Cu (atom 46 and its equivalents): n₀ = 9.7255, χ₀ = -0.0763 eV⁻¹, χ = -0.0462 eV⁻¹, U = 8.464 eV
Cu (atom 47 and its equivalents): n₀ = 9.7186, χ₀ = -0.0789 eV⁻¹, χ = -0.0473 eV⁻¹, U = 8.404 eV

Our DFT code, linear response in r²SCAN+U, polymorph S252, in the lowest state of an earlier search, with U in = Cu 8.41 eV, Fe 4.16 eV, Ni 4.5 eV, cell repeated 2×1×1
Crystal: 96 atoms, lattice volume = 1001.246 Å³
Fe (atom 24 and its equivalents): n₀ = 5.7224, χ₀ = -0.1831 eV⁻¹, χ = -0.1057 eV⁻¹, U = 3.988 eV
Fe (atom 25 and its equivalents): n₀ = 5.7168, χ₀ = -0.1732 eV⁻¹, χ = -0.1029 eV⁻¹, U = 3.939 eV
Fe (atom 26 and its equivalents): n₀ = 5.7343, χ₀ = -0.1918 eV⁻¹, χ = -0.1078 eV⁻¹, U = 4.045 eV
Fe (atom 27 and its equivalents): n₀ = 5.7159, χ₀ = -0.1733 eV⁻¹, χ = -0.1029 eV⁻¹, U = 3.939 eV
Fe (atom 28 and its equivalents): n₀ = 5.7226, χ₀ = -0.1833 eV⁻¹, χ = -0.1058 eV⁻¹, U = 3.991 eV
Fe (atom 29 and its equivalents): n₀ = 5.7097, χ₀ = -0.1686 eV⁻¹, χ = -0.1015 eV⁻¹, U = 3.911 eV
Fe (atom 30 and its equivalents): n₀ = 5.7225, χ₀ = -0.1831 eV⁻¹, χ = -0.1057 eV⁻¹, U = 3.989 eV
Fe (atom 31 and its equivalents): n₀ = 5.7091, χ₀ = -0.1693 eV⁻¹, χ = -0.1018 eV⁻¹, U = 3.915 eV
Ni (atom 32 and its equivalents): n₀ = 8.2310, χ₀ = -0.0626 eV⁻¹, χ = -0.0487 eV⁻¹, U = 4.541 eV
Ni (atom 33 and its equivalents): n₀ = 8.2233, χ₀ = -0.0574 eV⁻¹, χ = -0.0459 eV⁻¹, U = 4.369 eV
Ni (atom 34 and its equivalents): n₀ = 8.2296, χ₀ = -0.0617 eV⁻¹, χ = -0.0482 eV⁻¹, U = 4.540 eV
Ni (atom 35 and its equivalents): n₀ = 8.2232, χ₀ = -0.0576 eV⁻¹, χ = -0.0460 eV⁻¹, U = 4.368 eV
Ni (atom 36 and its equivalents): n₀ = 8.2298, χ₀ = -0.0618 eV⁻¹, χ = -0.0482 eV⁻¹, U = 4.537 eV
Ni (atom 37 and its equivalents): n₀ = 8.2232, χ₀ = -0.0575 eV⁻¹, χ = -0.0459 eV⁻¹, U = 4.366 eV
Ni (atom 38 and its equivalents): n₀ = 8.2298, χ₀ = -0.0618 eV⁻¹, χ = -0.0482 eV⁻¹, U = 4.537 eV
Ni (atom 39 and its equivalents): n₀ = 8.2231, χ₀ = -0.0574 eV⁻¹, χ = -0.0459 eV⁻¹, U = 4.366 eV
Cu (atom 40 and its equivalents): n₀ = 9.8188, χ₀ = -0.0421 eV⁻¹, χ = -0.0297 eV⁻¹, U = 9.805 eV
Cu (atom 41 and its equivalents): n₀ = 9.8003, χ₀ = -0.0458 eV⁻¹, χ = -0.0316 eV⁻¹, U = 9.800 eV
Cu (atom 42 and its equivalents): n₀ = 9.8270, χ₀ = -0.0402 eV⁻¹, χ = -0.0287 eV⁻¹, U = 9.919 eV
Cu (atom 43 and its equivalents): n₀ = 9.7946, χ₀ = -0.0475 eV⁻¹, χ = -0.0324 eV⁻¹, U = 9.723 eV
Cu (atom 44 and its equivalents): n₀ = 9.7946, χ₀ = -0.0475 eV⁻¹, χ = -0.0325 eV⁻¹, U = 9.723 eV
Cu (atom 45 and its equivalents): n₀ = 9.8005, χ₀ = -0.0458 eV⁻¹, χ = -0.0315 eV⁻¹, U = 9.801 eV
Cu (atom 46 and its equivalents): n₀ = 9.8004, χ₀ = -0.0458 eV⁻¹, χ = -0.0316 eV⁻¹, U = 9.799 eV
Cu (atom 47 and its equivalents): n₀ = 9.7950, χ₀ = -0.0475 eV⁻¹, χ = -0.0324 eV⁻¹, U = 9.729 eV

Our DFT code, linear response in r²SCAN+U, polymorph S252, in the lowest state of the search below, with U in = Cu 9.79 eV, Fe 3.96 eV, Ni 4.45 eV, cell repeated 2×1×1
Crystal: 96 atoms, lattice volume = 1001.246 Å³
Fe (atom 24 and its equivalents): n₀ = 5.7273, χ₀ = -0.1837 eV⁻¹, χ = -0.1060 eV⁻¹, U = 3.981 eV
Fe (atom 25 and its equivalents): n₀ = 5.7207, χ₀ = -0.1732 eV⁻¹, χ = -0.1030 eV⁻¹, U = 3.929 eV
Fe (atom 26 and its equivalents): n₀ = 5.7387, χ₀ = -0.1916 eV⁻¹, χ = -0.1080 eV⁻¹, U = 4.032 eV
Fe (atom 27 and its equivalents): n₀ = 5.7198, χ₀ = -0.1734 eV⁻¹, χ = -0.1031 eV⁻¹, U = 3.929 eV
Fe (atom 28 and its equivalents): n₀ = 5.7274, χ₀ = -0.1838 eV⁻¹, χ = -0.1060 eV⁻¹, U = 3.984 eV
Fe (atom 29 and its equivalents): n₀ = 5.7138, χ₀ = -0.1689 eV⁻¹, χ = -0.1017 eV⁻¹, U = 3.904 eV
Fe (atom 30 and its equivalents): n₀ = 5.7273, χ₀ = -0.1836 eV⁻¹, χ = -0.1060 eV⁻¹, U = 3.983 eV
Fe (atom 31 and its equivalents): n₀ = 5.7133, χ₀ = -0.1697 eV⁻¹, χ = -0.1020 eV⁻¹, U = 3.908 eV
Ni (atom 32 and its equivalents): n₀ = 8.2315, χ₀ = -0.0628 eV⁻¹, χ = -0.0488 eV⁻¹, U = 4.547 eV
Ni (atom 33 and its equivalents): n₀ = 8.2242, χ₀ = -0.0578 eV⁻¹, χ = -0.0461 eV⁻¹, U = 4.374 eV
Ni (atom 34 and its equivalents): n₀ = 8.2301, χ₀ = -0.0619 eV⁻¹, χ = -0.0483 eV⁻¹, U = 4.546 eV
Ni (atom 35 and its equivalents): n₀ = 8.2240, χ₀ = -0.0579 eV⁻¹, χ = -0.0462 eV⁻¹, U = 4.373 eV
Ni (atom 36 and its equivalents): n₀ = 8.2303, χ₀ = -0.0620 eV⁻¹, χ = -0.0483 eV⁻¹, U = 4.543 eV
Ni (atom 37 and its equivalents): n₀ = 8.2241, χ₀ = -0.0578 eV⁻¹, χ = -0.0461 eV⁻¹, U = 4.371 eV
Ni (atom 38 and its equivalents): n₀ = 8.2303, χ₀ = -0.0621 eV⁻¹, χ = -0.0484 eV⁻¹, U = 4.543 eV
Ni (atom 39 and its equivalents): n₀ = 8.2240, χ₀ = -0.0578 eV⁻¹, χ = -0.0461 eV⁻¹, U = 4.371 eV
Cu (atom 40 and its equivalents): n₀ = 9.8367, χ₀ = -0.0356 eV⁻¹, χ = -0.0260 eV⁻¹, U = 10.336 eV
Cu (atom 41 and its equivalents): n₀ = 9.8192, χ₀ = -0.0391 eV⁻¹, χ = -0.0279 eV⁻¹, U = 10.286 eV
Cu (atom 42 and its equivalents): n₀ = 9.8442, χ₀ = -0.0338 eV⁻¹, χ = -0.0249 eV⁻¹, U = 10.473 eV
Cu (atom 43 and its equivalents): n₀ = 9.8139, χ₀ = -0.0406 eV⁻¹, χ = -0.0287 eV⁻¹, U = 10.223 eV
Cu (atom 44 and its equivalents): n₀ = 9.8139, χ₀ = -0.0406 eV⁻¹, χ = -0.0287 eV⁻¹, U = 10.221 eV
Cu (atom 45 and its equivalents): n₀ = 9.8193, χ₀ = -0.0391 eV⁻¹, χ = -0.0278 eV⁻¹, U = 10.291 eV
Cu (atom 46 and its equivalents): n₀ = 9.8192, χ₀ = -0.0391 eV⁻¹, χ = -0.0279 eV⁻¹, U = 10.286 eV
Cu (atom 47 and its equivalents): n₀ = 9.8143, χ₀ = -0.0405 eV⁻¹, χ = -0.0286 eV⁻¹, U = 10.229 eV



Occupation-matrix control in r²SCAN+U, polymorph S252, Fe with 6 electrons: 9 of 9 starts converged (the shell has 5 high-spin fillings), and the lowest 9 are listed
start                         above lowest (eV an ion)  gap (eV)  moments (μB)
↑ z2 xz yz x2-y2 xy, ↓ z2     0.0000                    1.60      O |m| 0.21 to 0.28 Fe |m| 3.96 to 4.05 Ni |m| 1.72 to 1.74 Cu |m| 0.03 to 0.03
↑ z2 xz yz x2-y2 xy, ↓ x2-y2  0.0000                    1.60      O |m| 0.21 to 0.28 Fe |m| 3.96 to 4.05 Ni |m| 1.72 to 1.74 Cu |m| 0.03 to 0.03
↑ z2 xz yz x2-y2 xy, ↓ yz     0.8461                    0.00      O |m| 0.03 to 0.13 Fe |m| 2.96 to 4.03 Ni |m| 1.70 to 1.72 Cu |m| 0.01 to 0.04
↑ z2 xz yz x2-y2 xy, ↓ xy     0.9537                    0.00      O |m| 0.02 to 0.14 Fe |m| 2.96 to 3.03 Ni |m| 1.70 to 1.72 Cu |m| 0.02 to 0.05
↑ z2 xz yz x2-y2 xy, ↓ xz     0.9617                    0.00      O |m| 0.03 to 0.23 Fe |m| 2.96 to 3.04 Ni |m| 1.70 to 1.72 Cu |m| 0.02 to 0.06
↑ xz yz xy, ↓ xz yz xy        1.2763                    0.00      O |m| 0.06 to 0.16 Fe |m| 0.93 to 3.00 Ni |m| 1.71 to 1.73 Cu |m| 0.00 to 0.01
↑ z2 xz yz xy, ↓ yz xy        1.3032                    1.34      O |m| 0.01 to 0.13 Fe |m| 1.01 to 1.04 Ni |m| 1.71 to 1.73 Cu |m| 0.00 to 0.01
↑ z2 xz xy, ↓ z2 xz xy        1.3427                    1.65      O |m| 0.06 to 0.14 Fe |m| 0.95 to 1.03 Ni |m| 1.71 to 1.73 Cu |m| 0.00 to 0.00
↑ z2 xz yz xy, ↓ xz xy        1.5790                    1.17      O |m| 0.02 to 0.13 Fe |m| 0.98 to 1.04 Ni |m| 1.71 to 1.73 Cu |m| 0.00 to 0.01

Occupation-matrix control in r²SCAN+U, polymorph S252, Ni with 8 electrons: 12 of 12 starts converged (the shell has 10 high-spin fillings), and the lowest 10 are listed
start                               above lowest (eV an ion)  gap (eV)  moments (μB)
↑ z2 xz yz x2-y2 xy, ↓ xz yz xy     0.0000                    1.60      O |m| 0.21 to 0.28 Fe |m| 3.96 to 4.05 Ni |m| 1.72 to 1.74 Cu |m| 0.03 to 0.03
↑ z2 xz yz x2-y2 xy, ↓ z2 xz yz     0.0000                    1.60      O |m| 0.21 to 0.28 Fe |m| 3.96 to 4.05 Ni |m| 1.72 to 1.74 Cu |m| 0.03 to 0.03
↑ z2 xz yz x2-y2 xy, ↓ yz x2-y2 xy  0.0000                    1.60      O |m| 0.21 to 0.28 Fe |m| 3.96 to 4.05 Ni |m| 1.72 to 1.74 Cu |m| 0.03 to 0.03
↑ z2 xz yz x2-y2 xy, ↓ z2 x2-y2 xy  0.0000                    1.60      O |m| 0.21 to 0.28 Fe |m| 3.96 to 4.05 Ni |m| 1.72 to 1.74 Cu |m| 0.03 to 0.03
↑ xz yz x2-y2 xy, ↓ xz yz x2-y2 xy  0.8738                    1.71      O |m| 0.03 to 0.27 Fe |m| 3.95 to 4.05 Ni |m| 0.01 to 0.02 Cu |m| 0.02 to 0.03
↑ z2 xz yz xy, ↓ z2 xz yz xy        0.8745                    1.71      O |m| 0.02 to 0.27 Fe |m| 3.95 to 4.05 Ni |m| 0.01 to 0.03 Cu |m| 0.02 to 0.03
↑ z2 xz yz x2-y2 xy, ↓ z2 xz xy     0.9431                    1.55      O |m| 0.17 to 0.28 Fe |m| 3.94 to 4.05 Ni |m| 1.75 to 1.78 Cu |m| 0.03 to 0.03
↑ z2 xz yz x2-y2 xy, ↓ xz x2-y2 xy  0.9431                    1.55      O |m| 0.17 to 0.28 Fe |m| 3.94 to 4.05 Ni |m| 1.75 to 1.78 Cu |m| 0.03 to 0.03
↑ z2 xz yz x2-y2 xy, ↓ z2 yz xy     0.9473                    1.45      O |m| 0.17 to 0.28 Fe |m| 3.94 to 4.05 Ni |m| 1.75 to 1.78 Cu |m| 0.03 to 0.03
↑ z2 xz yz x2-y2 xy, ↓ xz yz x2-y2  0.9488                    1.05      O |m| 0.15 to 0.28 Fe |m| 3.94 to 4.05 Ni |m| 1.75 to 1.78 Cu |m| 0.03 to 0.03

Occupation-matrix control in r²SCAN+U, polymorph S252, Cu with 10 electrons: 1 of 1 starts converged (the shell has 1 high-spin filling), and the lowest 1 are listed
start                                     above lowest (eV an ion)  gap (eV)  moments (μB)
↑ z2 xz yz x2-y2 xy, ↓ z2 xz yz x2-y2 xy  0.0000                    1.60      O |m| 0.21 to 0.28 Fe |m| 3.96 to 4.05 Ni |m| 1.72 to 1.74 Cu |m| 0.03 to 0.03

U-ramping in r²SCAN+U, polymorph S252
share of U  E (eV)         gap (eV)
0           -149338.10063  0.0
0.1         -149335.08701  0.037
0.2         -149332.20942  0.145
0.4         -149326.81789  0.415
0.6         -149321.86417  0.771
0.8         -149317.29636  1.179
1           -149313.06877  1.604

The routes to the ground state at that U, polymorph S252. Each is named for its start, which the run is free to leave. The fillings tried have the nominal charge's count of electrons, or one within an electron of it. Where none of them beat the state that the search began with, an element's lowest filling is that state's
route                          E (eV)         gap (eV)  moments (μB)
lowest of all                  -149313.81368  1.781     O |m| 0.04 to 0.27 Fe -3.94,-4.04,+3.94,-4.04,+3.95,+4.05,-3.94,+4.05 Ni -1.69,-1.70,+1.69,+1.70,+1.69,+1.70,-1.69,-1.70 Cu -0.01,+0.00,-0.00,+0.01,+0.01,-0.00,+0.00,-0.01
each element's lowest filling  -149313.06877  1.603     O |m| 0.21 to 0.28 Fe +3.97,+4.04,+3.96,+4.04,+3.97,+4.05,+3.97,+4.05 Ni +1.72,+1.74,+1.72,+1.74,+1.72,+1.74,+1.72,+1.74 Cu +0.03,+0.03,+0.03,+0.03,+0.03,+0.03,+0.03,+0.03
Our code's search              -149313.81368  1.781     O |m| 0.04 to 0.27 Fe -3.94,-4.04,+3.94,-4.04,+3.95,+4.05,-3.94,+4.05 Ni -1.69,-1.70,+1.69,+1.70,+1.69,+1.70,-1.69,-1.70 Cu -0.01,+0.00,-0.00,+0.01,+0.01,-0.00,+0.00,-0.01
U-ramping                      -149313.06877  1.604     O |m| 0.21 to 0.28 Fe +3.97,+4.04,+3.96,+4.04,+3.97,+4.05,+3.97,+4.05 Ni +1.72,+1.74,+1.72,+1.74,+1.72,+1.74,+1.72,+1.74 Cu +0.03,+0.03,+0.03,+0.03,+0.03,+0.03,+0.03,+0.03

Unlike fillings after relaxation of the cell and atoms in r²SCAN+U+D4, polymorph S252. The spin orders are calculated on filling 1
state      atoms  volume (Å³ an atom)  space group  E (eV)         gap (eV)  moments (μB)
filling 1  48     10.741               P1           -149319.70918  2.036     O |m| 0.21 to 0.28 Fe +3.97,+4.05,+3.96,+4.05,+3.97,+4.06,+3.97,+4.06 Ni +1.73,+1.75,+1.72,+1.75,+1.72,+1.75,+1.72,+1.75 Cu +0.02,+0.02,+0.02,+0.02,+0.02,+0.02,+0.02,+0.02
filling 2  48     10.708               P1           -149312.67312  2.089     O |m| 0.03 to 0.28 Fe +3.95,+4.05,+3.94,+4.05,+3.95,+4.06,+3.95,+4.06 Ni +0.02,+0.02,+0.02,+0.03,+0.01,+0.02,+0.01,+0.02 Cu +0.02,+0.02,+0.02,+0.02,+0.02,+0.02,+0.02,+0.02
filling 3  48     10.491               P1           -149310.56955  0.725     O |m| 0.00 to 0.13 Fe +0.97,+0.96,+0.97,+0.96,+0.97,+2.78,+0.97,+2.78 Ni +1.72,+1.73,+1.71,+1.73,+1.71,+1.73,+1.71,+1.73 Cu +0.00,-0.01,+0.00,-0.00,-0.00,-0.00,-0.01,+0.00

The same in HSE06+D4, polymorph S252
state      E (eV)         gap (eV)  moments (μB)
filling 1  -149155.74828  1.366     O |m| 0.25 to 0.29 Fe +3.96,+4.04,+3.95,+4.04,+3.96,+4.05,+3.96,+4.05 Ni +1.71,+1.73,+1.70,+1.73,+1.70,+1.73,+1.70,+1.73 Cu +0.06,+0.04,+0.06,+0.05,+0.05,+0.04,+0.04,+0.05
filling 2  -149143.65392  1.558     O |m| 0.01 to 0.28 Fe +0.96,+1.00,+3.93,+1.01,+0.96,+4.05,+0.96,+4.05 Ni +0.02,+0.02,+0.00,-0.00,-0.00,-0.00,-0.00,-0.00 Cu +0.01,+0.02,+0.02,+0.02,+0.02,-0.01,+0.02,-0.01
filling 3  -149147.21501  1.422     O |m| 0.02 to 0.17 Fe +0.95,+0.95,+0.96,+0.95,+0.95,+2.63,+0.95,+2.63 Ni +1.69,+1.71,+1.69,+1.71,+1.69,+1.71,+1.69,+1.71 Cu +0.01,-0.01,+0.00,+0.01,+0.01,-0.00,-0.01,+0.01

The primitive cell to which the supercells and wavevectors below refer, and its spins, polymorph S252
a =   3.0136   0.0001  -0.0013  (Å; length 3.014)
b =  -0.0014   5.2258   0.0113  (Å; length 5.226)
c =  -1.4830  -1.4969  32.7358  (Å; length 32.804)
element  fractional position   moment (μB)
Fe       0.1620 0.8829 0.6751  +3.97
Fe       0.3231 0.5213 0.9978  +4.05
Fe       0.7469 0.0889 0.8290  +3.96
Fe       0.8259 0.0211 0.9975  +4.05
Fe       0.4103 0.9045 0.1722  +3.97
Fe       0.0747 0.4969 0.5006  +4.06
Fe       0.9866 0.1106 0.3261  +3.97
Fe       0.5747 0.9969 0.5006  +4.06
Ni       0.2343 0.5909 0.8272  +1.73
Ni       0.6998 0.7330 0.7524  +1.75
Ni       0.6628 0.3807 0.6769  +1.73
Ni       0.2005 0.2391 0.7517  +1.75
Ni       0.4858 0.6129 0.3243  +1.73
Ni       0.9486 0.7544 0.2495  +1.75
Ni       0.9111 0.4020 0.1739  +1.73
Ni       0.4483 0.2606 0.2487  +1.75

Collinear spin orders in r²SCAN+U, polymorph S252: the lowest 14 of 35, each against parallel spins in its own supercell (rows of the matrix on the primitive cell)
supercell    spins                             above parallel (meV a primitive cell)  gap (eV)
100/010/001  uududduduudddduu                  -719.489                               2.24
100/010/001  uududuuduudddduu                  -701.694                               2.23
100/010/001  udddduuduudddduu                  -695.190                               2.17
100/010/001  uudddduduudddduu                  -693.101                               2.25
100/010/001  dududddddudududu                  -631.693                               2.16
100/010/001  udddduuuuudddddu                  -621.127                               2.15
100/010/001  uduuuuudddududdd                  -486.146                               2.20
200/010/001  duuduudduuududuuuududduuuddududd  -468.273                               2.32
200/010/001  dduuuddddudddduuuuddduuududdduuu  -431.615                               2.40
100/010/001  uuuuududdddddddd                  -420.537                               2.18
100/010/001  udududuudddddddd                  -404.155                               2.22
100/011/002  uduududdduuddduddudduduuuduudddu  -383.286                               2.18
100/010/001  uududdudddududdu                  -373.743                               2.23
200/010/001  duuduuuddududdduudduddduuuuddduu  -373.230                               2.42

The order that is called the lowest from here on, polymorph S252
uududduduudddduu in 100/010/001

Heisenberg fit, E = −Σ J s·s′ over pairs of unit spins within 7.0 Å, polymorph S252: 35 orders, rms energy 403.565 meV, rms miss of an order that is left out 16.570 meV
pair   distance (Å)  pairs a cell  J (meV)         error (meV)
Fe–Fe  3.01–3.02     16            0.550           0.363
Fe–Fe  5.21–5.34     20            1.609           0.365
Fe–Fe  5.55–5.55     1             not determined
Fe–Fe  5.97–6.08     35            -1.780          0.199
Fe–Fe  6.31–6.32     2             not determined
Fe–Fe  6.56–6.70     11            0.480           0.219
Fe–Fe  6.81–6.84     8             -0.593          0.302
Fe–Ni  2.99–3.09     28            -1.779          0.416
Fe–Ni  4.28–4.31     12            -16.993         0.231
Fe–Ni  5.19–5.28     44            0.623           0.376
Fe–Ni  5.62–5.62     1             not determined
Fe–Ni  6.02–6.12     23            -1.670          0.186
Fe–Ni  6.37–6.38     2             not determined
Fe–Ni  6.61–6.80     43            1.194           0.156
Ni–Ni  2.99–3.05     28            1.852           0.287
Ni–Ni  4.26–4.28     12            -12.343         0.244
Ni–Ni  5.20–5.24     44            -0.254          0.256
Ni–Ni  6.03–6.03     24            -0.779          0.209
Ni–Ni  6.72–6.76     32            0.056           0.233

Our DFT code, HSE06, polymorph S252, the lowest order, run in supercell 100/010/001
Crystal: 48 atoms, lattice volume = 515.573 Å³
Magnetization: 0.0000 μB (284.0000 up, 284.0000 down)
Absolute magnetization: 53.1492 μB (∫|ρ↑−ρ↓|, with the PAW one-centre terms)
E sigma→0 (E₀):  -149143.131611 eV

Our DFT code, HSE06, polymorph S252, a rival (uududuuduudddduu in 100/010/001), run in supercell 100/010/001
Crystal: 48 atoms, lattice volume = 515.573 Å³
Magnetization: 10.0000 μB (289.0000 up, 279.0000 down)
Absolute magnetization: 52.4646 μB (∫|ρ↑−ρ↓|, with the PAW one-centre terms)
E sigma→0 (E₀):  -149143.108296 eV

That rival above the lowest order, polymorph S252. It is the closest among the orders that fit one supercell with the lowest, kept their moments before the hybrid and differ from it in the fitted pairs' alignments. The hybrid's difference is rounded to a hundredth of a meV
functional  meV a primitive cell
r²SCAN+U    17.795
HSE06       23.320

Classical Monte Carlo on the fitted couplings, without anisotropy, polymorph S252. Those that aren't determined keep the damped fit's own values. The order parameter m is the root of the spins' share in their strongest wavevector, and the other columns are the largest cell's. χ is from the net moment's mean square with nothing subtracted, so in a cell with a net moment it grows with the cell
T (K)  m, 1024 spins  m, 2304 spins  m, 5120 spins  C (k_B a spin)  χ (μB/T a spin)  net moment / saturation  wavevector
38.3   0.769          0.783          0.786          1.10            0.0229           0.009                    0 0 0.5
50     0.728          0.750          0.757          0.90            0.0196           0.009                    0 0 0.5
62.8   0.675          0.712          0.720          0.84            0.018            0.010                    0 0 0.5
77.7   0.594          0.666          0.669          0.95            0.0138           0.010                    0 0 0.5
103    0.531          0.562          0.569          0.99            0.0128           0.011                    0 0 0.5
137    0.389          0.350          0.343          1.29            0.0121           0.012                    0 0 0.5
169    0.236          0.176          0.128          0.57            0.00989          0.012                    0.062 0 0
224    0.209          0.148          0.104          0.26            0.00785          0.013                    0.062 0 0
298    0.205          0.142          0.098          0.14            0.00587          0.013                    0 0.1 0.5

Peaks in that Monte Carlo, polymorph S252
spins  peak of m's variance (K)  maximum of smoothed C (K)  its height (k_B a spin)
1024   91.09                     137                        1.29
2304   119.13                    137                        1.55
5120   121.51                    147                        1.44
peak of m's variance for 8 sets of couplings drawn from the fit's errors, each cooled through half as many temperatures, 1024 spins (K): 105.33, 96.2, 79.98, 100.79, 85.17, 16.76, 99.88, 92.37
their standard deviation (K): 28.65
m at the lowest temperature (2 K), from the smallest cell to the largest: 0.877, 0.876, 0.876
the largest cell's strongest wavevector at the 42 temperatures below the peak: 0 0 0.5 at 42
its highest m there: 0.876

The lowest order after its own relaxation in r²SCAN+U+D4, polymorph S252
state         atoms  volume (Å³ an atom)  space group  E (eV)         gap (eV)  moments (μB)
lowest order  48     10.714               P1           -149320.44088  2.281     O |m| 0.04 to 0.27 Fe +3.94,+4.05,-3.93,+4.05,-3.94,-4.06,+3.93,-4.06 Ni +1.69,+1.71,-1.69,-1.71,-1.69,-1.71,+1.69,+1.71 Cu +0.01,-0.00,+0.00,-0.01,-0.01,+0.00,-0.00,+0.01



Our DFT code, the lowest of the runs with spin–orbit coupling, polymorph S252. Fully relativistic potentials give this energy a zero of its own
Magnetization: |M| = 0.0002 μB,  M = (+0.0002, +0.0000, +0.0000) μB
E sigma→0 (E₀):  -149278.084093 eV
--- Hubbard shell moments (per corrected site; Tr N in electrons; μ in μ_B) ---
  shell 0 (Fe): Tr N=5.7372  μ_S=(-0.0577, +0.6903, +4.1565)  μ_L=(-0.0002, +0.0030, +0.0143)  μ=(-0.0579, +0.6933, +4.1708)
  shell 1 (Fe): Tr N=5.7100  μ_S=(-0.0581, +0.6951, +4.1858)  μ_L=(-0.0001, +0.0020, +0.0129)  μ=(-0.0582, +0.6971, +4.1987)
  shell 2 (Fe): Tr N=5.7439  μ_S=(+0.0577, -0.6893, -4.1509)  μ_L=(+0.0006, -0.0031, -0.0143)  μ=(+0.0583, -0.6924, -4.1652)
  shell 3 (Fe): Tr N=5.7094  μ_S=(-0.0581, +0.6951, +4.1860)  μ_L=(-0.0002, +0.0019, +0.0129)  μ=(-0.0583, +0.6970, +4.1989)
  shell 4 (Fe): Tr N=5.7372  μ_S=(+0.0577, -0.6903, -4.1565)  μ_L=(+0.0002, -0.0030, -0.0143)  μ=(+0.0579, -0.6933, -4.1708)
  (the other shells' lines are left out)

Our DFT code, high-frequency dielectric response in HSE06, polymorph S252
The run left the spins that it started with, so it sets no share of exact exchange, and the final method is HSE06+D4.

On the structure relaxed in HSE06+D4, polymorph S252 (48 atoms, P1, 10.538 Å³ an atom). The gaps are between the points of a coarse k-mesh, and so are upper limits
method and order          E (eV)         gap (eV)  net moment (μB)  moments (μB)
HSE06+D4, lowest order    -149157.0191   1.293     0.0              O |m| 0.04 to 0.28 Fe +3.92,+4.03,-3.90,+4.03,-3.92,-4.04,+3.92,-4.05 Ni +1.66,+1.68,-1.66,-1.68,-1.66,-1.68,+1.66,+1.68 Cu +0.02,-0.01,+0.01,-0.01,-0.01,+0.01,-0.01,+0.01
HSE06+D4, parallel spins  -149156.13853  1.138     56.0             O |m| 0.25 to 0.29 Fe +3.94,+4.03,+3.93,+4.03,+3.94,+4.04,+3.94,+4.05 Ni +1.70,+1.72,+1.70,+1.72,+1.70,+1.72,+1.70,+1.72 Cu +0.07,+0.05,+0.07,+0.06,+0.06,+0.05,+0.05,+0.06

The lowest order's own cell after that relaxation, and its moments over 0.3 μB, polymorph S252
a =   3.0079  -0.0003   0.0000  (Å; length 3.008)
b =  -0.0020   5.2379   0.0053  (Å; length 5.238)
c =  -1.4659  -1.5360  32.1026  (Å; length 32.173)
element  fractional position   moment (μB)
Fe       0.1576 0.8853 0.6739  +3.92
Fe       0.3241 0.5187 0.9980  +4.03
Fe       0.7511 0.0895 0.8295  -3.90
Fe       0.8308 0.0189 0.9979  +4.03
Fe       0.4122 0.9053 0.1717  -3.92
Fe       0.0728 0.4974 0.5005  -4.04
Fe       0.9877 0.1095 0.3271  +3.92
Fe       0.5728 0.9974 0.5005  -4.04
Ni       0.2273 0.5908 0.8279  +1.66
Ni       0.6943 0.7357 0.7517  +1.68
Ni       0.6583 0.3835 0.6756  -1.66
Ni       0.1961 0.2397 0.7513  -1.68
Ni       0.4868 0.6116 0.3254  -1.66
Ni       0.9499 0.7551 0.2496  -1.68
Ni       0.9128 0.4032 0.1734  +1.66
Ni       0.4497 0.2598 0.2492  +1.68

### Limits

An order is the lowest only among the collinear ones that were tried, and on the one state of the open shells that they started from. Any temperature is for classical spins with fitted couplings. For an open f shell that isn't half filled, those leave out the shell's large anisotropy, and the temperature is no prediction.

## Charges and bonding of FeCuNiO3 in polymorph S252

It is one ordered structure, in space group P1.

Bader's analysis divides space at the surfaces across which the electron density has no gradient, so that each nucleus has a basin. The basins were found in the density of all electrons, rebuilt from the projector-augmented waves, with the weights of Yu and Trinkle in critic2. The smooth valence density was then added up in them, since a grid can't resolve the cusps at the nuclei.

The cell has 48 atoms, and these vectors in Å, which fix the axes x, y and z and all fractional coordinates: a₁ = (2.9973, 0.0002, 0.0003); a₂ = (-0.0011, 5.1765, -0.0048); a₃ = (-1.4585, -1.5827, 32.2672). The density is that of r²SCAN+rVV10 in VASP at 600 eV, on an 11×7×1 mesh of k-points, and is tabulated on a grid of 50×90×540 points. A Hubbard U − J of 2.8 eV on the d shell of Fe and 2.4 eV on the d shell of Ni is added, as calculated in VASP for this composition, chosen within the range tried to match HSE06's moment, and the structure is kept as it was relaxed, without a U and with the relaxation's own spins. That relaxation ended with no gap. The spins are in the lowest collinear order that was found for a cell of 48 atoms, with opposed sublattices.

```
       N       E                     dE             d eps       ncg     rms          rms(c)
DAV:   1     0.198617778005E+05    0.19862E+05   -0.17836E+05 60008   0.532E+03
DAV:   2     0.770825068719E+04   -0.12154E+05   -0.11029E+05 56064   0.210E+03
DAV:   3     0.198446827311E+04   -0.57238E+04   -0.54189E+04 70704   0.128E+03
DAV:   4     0.171731817314E+03   -0.18127E+04   -0.16950E+04 87688   0.982E+02
DAV:   5    -0.359868248483E+03   -0.53160E+03   -0.46379E+03 90512   0.670E+02
DAV:   6    -0.577670301425E+03   -0.21780E+03   -0.19306E+03 91760   0.454E+02    0.779E+01
DAV:   7    -0.449518495075E+03    0.12815E+03   -0.10257E+03 92152   0.423E+02    0.453E+01
DAV:   8    -0.468927983448E+03   -0.19409E+02   -0.37492E+02 91904   0.257E+02    0.271E+01
DAV:   9    -0.475310036813E+03   -0.63821E+01   -0.16004E+02 91744   0.167E+02    0.229E+01
DAV:  10    -0.482218070331E+03   -0.69080E+01   -0.75591E+01 91328   0.945E+01    0.189E+01
DAV:  11    -0.484751777055E+03   -0.25337E+01   -0.24148E+01 91296   0.551E+01    0.180E+01
DAV:  12    -0.485818753373E+03   -0.10670E+01   -0.10136E+01 90480   0.335E+01    0.125E+01
DAV:  13    -0.486503363559E+03   -0.68461E+00   -0.55395E+00 84072   0.355E+01    0.397E+00
DAV:  14    -0.486748004606E+03   -0.24464E+00   -0.25128E+00 92352   0.174E+01    0.247E+00
DAV:  15    -0.486859129448E+03   -0.11112E+00   -0.10657E+00 91752   0.886E+00    0.214E+00
DAV:  16    -0.486905732943E+03   -0.46603E-01   -0.47899E-01 92288   0.657E+00    0.112E+00
DAV:  17    -0.486920110195E+03   -0.14377E-01   -0.19276E-01 91120   0.439E+00    0.867E-01
DAV:  18    -0.486929417613E+03   -0.93074E-02   -0.10243E-01 90088   0.301E+00    0.391E-01
DAV:  19    -0.486933564594E+03   -0.41470E-02   -0.51270E-02 92312   0.168E+00    0.267E-01
DAV:  20    -0.486935935119E+03   -0.23705E-02   -0.24602E-02 90592   0.130E+00    0.205E-01
DAV:  21    -0.486936977617E+03   -0.10425E-02   -0.11524E-02 84944   0.929E-01    0.122E-01
DAV:  22    -0.486937529985E+03   -0.55237E-03   -0.59541E-03 80312   0.526E-01    0.960E-02
DAV:  23    -0.486937835765E+03   -0.30578E-03   -0.28472E-03 74144   0.417E-01    0.702E-02
DAV:  24    -0.486937932522E+03   -0.96758E-04   -0.14517E-03 64704   0.297E-01    0.370E-02
DAV:  25    -0.486937994054E+03   -0.61531E-04   -0.74347E-04 59736   0.232E-01    0.295E-02
DAV:  26    -0.486938038578E+03   -0.44524E-04   -0.37269E-04 50640   0.146E-01    0.193E-02
DAV:  27    -0.486938053973E+03   -0.15395E-04   -0.20388E-04 46464   0.108E-01    0.139E-02
DAV:  28    -0.486938051115E+03    0.28574E-05   -0.10705E-04 41800   0.899E-02
   1 F= -.48693805E+03 E0= -.48693801E+03  d E =-.814635E-04  mag=    -0.0001
```

This is critic2's table, with the atoms in order of atomic number. Volumes are in bohr³, each of 0.14818 Å³. The last column has the valence electrons in each basin, and the columns cp, ncp and mult, which label the sites, aren't used. Nor are Pop and Lap, the sums of the whole density and its Laplacian, which the cusps spoil.

```
* Integrated atomic properties
# Integrable properties 1 to 4
# Id   cp   ncp   Name  Z   mult     Volume            Pop             Lap          electrons
  1    1    1      O    8   --   6.95415267E+01  9.29857432E+00  1.91204803E-01  7.31468049E+00
  2    2    2      O    8   --   7.33713074E+01  9.18695020E+00 -5.15252023E-02  7.20834300E+00
  3    3    3      O    8   --   7.50431145E+01  9.27716488E+00 -1.33339246E-01  7.22731734E+00
  4    4    4      O    8   --   6.95854302E+01  9.29442329E+00 -1.88646184E-02  7.31427922E+00
  5    5    5      O    8   --   7.59649657E+01  9.24740483E+00  5.17398909E-02  7.26247561E+00
  6    6    6      O    8   --   7.70320691E+01  9.26502582E+00  2.49816192E-01  7.25497609E+00
  7    7    7      O    8   --   7.01819106E+01  9.30803392E+00  2.75299754E-02  7.33023999E+00
  8    8    8      O    8   --   7.39906503E+01  9.25151036E+00 -2.02689450E-01  7.23489555E+00
  9    9    9      O    8   --   7.43528744E+01  9.27721836E+00  1.70594444E-01  7.19921420E+00
  10   10   10     O    8   --   7.01544371E+01  9.30572675E+00 -6.91977568E-02  7.33018757E+00
  11   11   11     O    8   --   7.58785113E+01  9.23633303E+00  5.83864693E-02  7.26335100E+00
  12   12   12     O    8   --   7.72917080E+01  9.27023728E+00  3.95208648E-02  7.25495286E+00
  13   13   13     O    8   --   6.95985190E+01  9.30717952E+00  5.68973429E-02  7.31415643E+00
  14   14   14     O    8   --   7.43475422E+01  9.23601459E+00  3.89373799E-01  7.19872053E+00
  15   15   15     O    8   --   7.51176773E+01  9.31753740E+00  1.79579571E-01  7.22721424E+00
  16   16   16     O    8   --   6.95982553E+01  9.29611594E+00  1.00535377E-01  7.31417815E+00
  17   17   17     O    8   --   7.72920044E+01  9.24581156E+00 -7.95028239E-02  7.25473197E+00
  18   18   18     O    8   --   7.70108442E+01  9.23958809E+00 -3.32199422E-02  7.25599542E+00
  19   19   19     O    8   --   7.01968225E+01  9.29681119E+00 -1.51374972E-01  7.33048527E+00
  20   20   20     O    8   --   7.50990050E+01  9.24192709E+00  1.30403879E-01  7.22730163E+00
  21   21   21     O    8   --   7.43874080E+01  9.20866543E+00  2.00905714E-01  7.19897418E+00
  22   22   22     O    8   --   7.01677237E+01  9.29736842E+00 -8.46417797E-03  7.33061473E+00
  23   23   23     O    8   --   7.69765421E+01  9.26379582E+00  2.99562233E-02  7.25456570E+00
  24   24   24     O    8   --   7.72632783E+01  9.24230531E+00 -6.40177348E-02  7.25663220E+00
  25   25   25     Fe   26  --   5.12697376E+01  2.36821107E+01  2.74550210E-03  1.41219542E+01
  26   26   26     Fe   26  --   5.03601327E+01  2.31316997E+01 -5.27352464E-03  1.41013093E+01
  27   27   27     Fe   26  --   5.12945795E+01  2.56060052E+01 -1.38208911E-01  1.41417389E+01
  28   28   28     Fe   26  --   5.04537411E+01  2.33504305E+01  4.10061399E-02  1.41005891E+01
  29   29   29     Fe   26  --   5.12407207E+01  2.36148338E+01 -9.57826660E-02  1.41217305E+01
  30   30   30     Fe   26  --   5.02802420E+01  2.31458563E+01  1.96028639E-02  1.40879185E+01
  31   31   31     Fe   26  --   5.12309829E+01  2.35792942E+01 -4.33618787E-02  1.41214272E+01
  32   32   32     Fe   26  --   5.04442926E+01  2.31556838E+01  2.91361608E-02  1.40883635E+01
  33   33   33     Ni   28  --   5.63751724E+01  2.77560157E+01  8.43839705E-02  1.66979826E+01
  34   34   34     Ni   28  --   5.64009041E+01  2.57108069E+01 -1.35300957E-02  1.67097883E+01
  35   35   35     Ni   28  --   5.65339758E+01  2.59813777E+01  1.00146003E-01  1.66925360E+01
  36   36   36     Ni   28  --   5.64578703E+01  2.69150839E+01 -9.65211630E-02  1.67098534E+01
  37   37   37     Ni   28  --   5.65535228E+01  2.68537104E+01  7.01922197E-02  1.66926396E+01
  38   38   38     Ni   28  --   5.64429403E+01  2.55292836E+01  2.92589683E-04  1.67098100E+01
  39   39   39     Ni   28  --   5.65701378E+01  2.57546437E+01  1.56740779E-02  1.66928043E+01
  40   40   40     Ni   28  --   5.64329143E+01  2.59078126E+01  3.76500937E-02  1.67096392E+01
  41   41   41     Cu   29  --   8.76071179E+01  2.76012321E+01 -1.30230536E-01  1.03586146E+01
  42   42   42     Cu   29  --   9.58177410E+01  2.76210585E+01 -1.66078035E-01  1.04038591E+01
  43   43   43     Cu   29  --   8.70653980E+01  2.70118960E+01  1.34473185E-01  1.03583658E+01
  44   44   44     Cu   29  --   9.61116037E+01  2.71234652E+01 -1.78707397E-01  1.04035017E+01
  45   45   45     Cu   29  --   9.61349225E+01  2.84164865E+01 -2.66089578E-01  1.04042425E+01
  46   46   46     Cu   29  --   9.58535066E+01  2.74743320E+01 -1.67801684E-01  1.04042969E+01
  47   47   47     Cu   29  --   9.58439760E+01  2.71567467E+01 -1.66921149E-01  1.04042587E+01
  48   48   48     Cu   29  --   9.61478323E+01  2.72148223E+01 -1.31044810E-01  1.04042969E+01
------------------------------------------------------------------------------------------------
  Sum                            3.37836809E+03  8.41706411E+02 -1.87680427E-12  5.04000004E+02
```

critic2 took 12.5 s, reading the grids included, with 16 threads (AMD EPYC).

The basins hold 504.000 of the cell's 504 valence electrons, and fill 500.62 of its 500.62 Å³. An atom's charge is the valence count that the calculation gives it, less the electrons N in its basin. Its radius is that of a sphere of the basin's volume.

The moments are sums of VASP's spin density in soft-edged spheres round the atoms, as large as can be without overlapping (radii O 0.82 Å, Fe 0.88 Å, Ni 0.90 Å). They miss the spin between the spheres, so they can lie below VASP's projected moments.

| Site | Atoms | Fractional position | Valence | N | Charge (e) | Volume (Å³) | Radius (Å) | Moment in a sphere (μB) |
| --- | --- | --- | --- | --- | --- | --- | --- | --- |
| Fe1 | 1 | 0.155 0.889 0.675 | 16 | 14.122 | +1.878 | 7.60 | 1.22 | +3.93 |
| Fe2 | 1 | 0.327 0.507 0.998 | 16 | 14.101 | +1.899 | 7.46 | 1.21 | +3.96 |
| Fe3 | 1 | 0.754 0.101 0.830 | 16 | 14.142 | +1.858 | 7.60 | 1.22 | -3.91 |
| Fe4 | 1 | 0.835 0.008 0.997 | 16 | 14.101 | +1.899 | 7.48 | 1.21 | +3.96 |
| Fe5 | 1 | 0.412 0.899 0.172 | 16 | 14.122 | +1.878 | 7.59 | 1.22 | -3.93 |
| Fe6 | 1 | 0.069 0.497 0.501 | 16 | 14.088 | +1.912 | 7.45 | 1.21 | -3.97 |
| Fe7 | 1 | 0.987 0.109 0.326 | 16 | 14.121 | +1.879 | 7.59 | 1.22 | +3.93 |
| Fe8 | 1 | 0.569 0.997 0.501 | 16 | 14.088 | +1.912 | 7.48 | 1.21 | -3.97 |
| Cu1 | 1 | 0.533 0.803 0.911 | 11 | 10.359 | +0.641 | 12.98 | 1.46 | +0.02 |
| Cu2 | 1 | 0.613 0.689 0.590 | 11 | 10.404 | +0.596 | 14.20 | 1.50 | -0.01 |
| Cu3 | 1 | 0.532 0.305 0.912 | 11 | 10.358 | +0.642 | 12.90 | 1.45 | +0.01 |
| Cu4 | 1 | 0.113 0.196 0.590 | 11 | 10.403 | +0.597 | 14.24 | 1.50 | -0.02 |
| Cu5 | 1 | 0.027 0.801 0.411 | 11 | 10.404 | +0.596 | 14.25 | 1.50 | -0.02 |
| Cu6 | 1 | 0.873 0.699 0.086 | 11 | 10.404 | +0.596 | 14.20 | 1.50 | +0.01 |
| Cu7 | 1 | 0.527 0.307 0.412 | 11 | 10.404 | +0.596 | 14.20 | 1.50 | -0.01 |
| Cu8 | 1 | 0.372 0.205 0.087 | 11 | 10.404 | +0.596 | 14.25 | 1.50 | +0.01 |
| Ni1 | 1 | 0.224 0.602 0.828 | 18 | 16.698 | +1.302 | 8.35 | 1.26 | +1.65 |
| Ni2 | 1 | 0.692 0.742 0.753 | 18 | 16.710 | +1.290 | 8.36 | 1.26 | +1.66 |
| Ni3 | 1 | 0.657 0.387 0.677 | 18 | 16.692 | +1.308 | 8.38 | 1.26 | -1.65 |
| Ni4 | 1 | 0.194 0.247 0.752 | 18 | 16.710 | +1.290 | 8.37 | 1.26 | -1.66 |
| Ni5 | 1 | 0.487 0.611 0.324 | 18 | 16.693 | +1.307 | 8.38 | 1.26 | -1.65 |
| Ni6 | 1 | 0.950 0.752 0.249 | 18 | 16.710 | +1.290 | 8.36 | 1.26 | -1.66 |
| Ni7 | 1 | 0.912 0.396 0.174 | 18 | 16.693 | +1.307 | 8.38 | 1.26 | +1.65 |
| Ni8 | 1 | 0.449 0.256 0.249 | 18 | 16.710 | +1.290 | 8.36 | 1.26 | +1.66 |
| O1 | 1 | 0.714 0.417 0.789 | 6 | 7.315 | -1.315 | 10.31 | 1.35 | -0.03 |
| O2 | 1 | 0.735 0.782 0.859 | 6 | 7.208 | -1.208 | 10.87 | 1.37 | -0.05 |
| O3 | 1 | 0.641 0.714 0.646 | 6 | 7.227 | -1.227 | 11.12 | 1.38 | +0.17 |
| O4 | 1 | 0.175 0.572 0.716 | 6 | 7.314 | -1.314 | 10.31 | 1.35 | +0.04 |
| O5 | 1 | 0.323 0.828 0.964 | 6 | 7.263 | -1.263 | 11.26 | 1.39 | +0.27 |
| O6 | 1 | 0.585 0.674 0.533 | 6 | 7.255 | -1.255 | 11.41 | 1.40 | -0.26 |
| O7 | 1 | 0.209 0.928 0.789 | 6 | 7.330 | -1.330 | 10.40 | 1.35 | -0.06 |
| O8 | 1 | 0.267 0.278 0.859 | 6 | 7.235 | -1.235 | 10.96 | 1.38 | -0.17 |
| O9 | 1 | 0.142 0.209 0.646 | 6 | 7.199 | -1.199 | 11.02 | 1.38 | +0.05 |
| O10 | 1 | 0.675 0.061 0.715 | 6 | 7.330 | -1.330 | 10.40 | 1.35 | +0.06 |
| O11 | 1 | 0.806 0.328 0.964 | 6 | 7.263 | -1.263 | 11.24 | 1.39 | +0.26 |
| O12 | 1 | 0.085 0.174 0.533 | 6 | 7.255 | -1.255 | 11.45 | 1.40 | -0.26 |
| O13 | 1 | 0.967 0.426 0.285 | 6 | 7.314 | -1.314 | 10.31 | 1.35 | +0.04 |
| O14 | 1 | 0.001 0.789 0.355 | 6 | 7.199 | -1.199 | 11.02 | 1.38 | +0.05 |
| O15 | 1 | 0.898 0.723 0.143 | 6 | 7.227 | -1.227 | 11.13 | 1.39 | -0.17 |
| O16 | 1 | 0.432 0.582 0.213 | 6 | 7.314 | -1.314 | 10.31 | 1.35 | -0.04 |
| O17 | 1 | 0.053 0.821 0.468 | 6 | 7.255 | -1.255 | 11.45 | 1.40 | -0.26 |
| O18 | 1 | 0.848 0.683 0.030 | 6 | 7.256 | -1.256 | 11.41 | 1.40 | +0.26 |
| O19 | 1 | 0.467 0.938 0.286 | 6 | 7.330 | -1.330 | 10.40 | 1.35 | +0.06 |
| O20 | 1 | 0.501 0.284 0.355 | 6 | 7.227 | -1.227 | 11.13 | 1.38 | +0.17 |
| O21 | 1 | 0.398 0.219 0.143 | 6 | 7.199 | -1.199 | 11.02 | 1.38 | -0.05 |
| O22 | 1 | 0.931 0.070 0.212 | 6 | 7.331 | -1.331 | 10.40 | 1.35 | -0.06 |
| O23 | 1 | 0.553 0.321 0.468 | 6 | 7.255 | -1.255 | 11.41 | 1.40 | -0.26 |
| O24 | 1 | 0.346 0.184 0.030 | 6 | 7.257 | -1.257 | 11.45 | 1.40 | +0.26 |

For an error bar the charges were found again in r²SCAN+U with lighter settings: 500 eV, a 3×2×1 mesh, a grid of 48×72×450 points and no rVV10.

```
* Integrated atomic properties
# Integrable properties 1 to 4
# Id   cp   ncp   Name  Z   mult     Volume            Pop             Lap          electrons
  1    1    1      O    8   --   6.95614312E+01  9.39469029E+00  1.36306602E-02  7.31690147E+00
  2    2    2      O    8   --   7.33425389E+01  9.16802404E+00 -2.46592385E-01  7.20662963E+00
  3    3    3      O    8   --   7.47467321E+01  9.19179248E+00  3.87210267E-02  7.22174068E+00
  4    4    4      O    8   --   6.95890294E+01  9.30104398E+00 -6.42067687E-03  7.31625495E+00
  5    5    5      O    8   --   7.58828766E+01  9.23481645E+00 -6.30675832E-02  7.26137200E+00
  6    6    6      O    8   --   7.67328683E+01  9.24856719E+00 -7.00490463E-03  7.25016817E+00
  7    7    7      O    8   --   7.01100782E+01  9.45598500E+00  2.23547663E-02  7.33145148E+00
  8    8    8      O    8   --   7.39370798E+01  9.23705723E+00 -8.55451184E-02  7.23259025E+00
  9    9    9      O    8   --   7.41180580E+01  9.28243849E+00  4.31798180E-02  7.19454223E+00
  10   10   10     O    8   --   7.00735231E+01  9.31073409E+00 -3.24237207E-02  7.33134208E+00
  11   11   11     O    8   --   7.58286747E+01  9.24563021E+00 -2.38119904E-02  7.26284521E+00
  12   12   12     O    8   --   7.70000351E+01  9.25307344E+00 -3.04823458E-02  7.25031805E+00
  13   13   13     O    8   --   6.96261549E+01  9.26420686E+00 -5.79021192E-02  7.31652419E+00
  14   14   14     O    8   --   7.41125267E+01  9.24413192E+00  3.05582532E-01  7.19447203E+00
  15   15   15     O    8   --   7.48245679E+01  9.29253521E+00  3.77282079E-01  7.22155694E+00
  16   16   16     O    8   --   6.96132557E+01  9.35642392E+00  8.13977810E-03  7.31630190E+00
  17   17   17     O    8   --   7.70442951E+01  9.22427298E+00  2.59138771E-01  7.25169495E+00
  18   18   18     O    8   --   7.67881622E+01  9.22041518E+00  3.60294120E-01  7.25355067E+00
  19   19   19     O    8   --   7.01472865E+01  9.27213121E+00 -9.88092606E-02  7.33230006E+00
  20   20   20     O    8   --   7.47802502E+01  9.21370960E+00  8.41054508E-02  7.22081341E+00
  21   21   21     O    8   --   7.41596425E+01  9.18216018E+00  1.25632311E+00  7.19501328E+00
  22   22   22     O    8   --   7.00938111E+01  9.30893278E+00  6.45509700E-02  7.33178720E+00
  23   23   23     O    8   --   7.67180544E+01  9.23744128E+00  1.41350028E-01  7.25072212E+00
  24   24   24     O    8   --   7.70505980E+01  9.20836566E+00  1.57011012E+00  7.25448719E+00
  25   25   25     Fe   26  --   5.14635008E+01  2.33010819E+01  4.57418223E-02  1.41228495E+01
  26   26   26     Fe   26  --   5.06172291E+01  2.31613664E+01  1.75900553E-02  1.41031666E+01
  27   27   27     Fe   26  --   5.14222977E+01  2.36238483E+01  1.55351835E-02  1.41436680E+01
  28   28   28     Fe   26  --   5.07171367E+01  2.34973176E+01  1.75557769E-02  1.41025883E+01
  29   29   29     Fe   26  --   5.14277866E+01  2.35793321E+01 -7.45753822E-02  1.41225019E+01
  30   30   30     Fe   26  --   5.06025490E+01  2.35796471E+01  4.43139421E-02  1.40898759E+01
  31   31   31     Fe   26  --   5.14318861E+01  2.44554279E+01  4.56470200E-02  1.41223358E+01
  32   32   32     Fe   26  --   5.07587113E+01  2.36125953E+01  3.02295267E-02  1.40901113E+01
  33   33   33     Ni   28  --   5.64342659E+01  2.54292625E+01 -1.07233513E-02  1.66981455E+01
  34   34   34     Ni   28  --   5.64687300E+01  2.53398268E+01 -6.90863216E-02  1.67097876E+01
  35   35   35     Ni   28  --   5.66576644E+01  2.54557218E+01  8.14286758E-03  1.66930213E+01
  36   36   36     Ni   28  --   5.65175650E+01  2.56984683E+01  6.50174288E-02  1.67095858E+01
  37   37   37     Ni   28  --   5.66798565E+01  2.80309871E+01  2.05442134E-01  1.66930796E+01
  38   38   38     Ni   28  --   5.64990010E+01  2.61958479E+01  1.51459019E-02  1.67096528E+01
  39   39   39     Ni   28  --   5.66857052E+01  2.57702951E+01  2.62234184E-03  1.66932262E+01
  40   40   40     Ni   28  --   5.64866461E+01  2.54799175E+01  1.94000710E-02  1.67093833E+01
  41   41   41     Cu   29  --   8.75306210E+01  2.77985164E+01  2.07403468E-01  1.03580592E+01
  42   42   42     Cu   29  --   9.60645856E+01  2.70658511E+01 -3.35187770E-02  1.04101360E+01
  43   43   43     Cu   29  --   8.69306891E+01  2.72151412E+01  1.78605548E-01  1.03568911E+01
  44   44   44     Cu   29  --   9.63720267E+01  2.71821541E+01 -4.22613494E-02  1.04107399E+01
  45   45   45     Cu   29  --   9.63243982E+01  2.75486911E+01 -5.59755225E-01  1.04090468E+01
  46   46   46     Cu   29  --   9.60283915E+01  2.79896228E+01 -2.33219139E-01  1.04084854E+01
  47   47   47     Cu   29  --   9.60360949E+01  2.78237149E+01 -4.43657489E-01  1.04099011E+01
  48   48   48     Cu   29  --   9.63292233E+01  3.10776596E+01 -3.34429918E+00  1.04083850E+01
------------------------------------------------------------------------------------------------
  Sum                            3.37836809E+03  8.42260875E+02 -1.52602375E-11  5.04000004E+02
```

critic2 took 4.3 s, reading the grids included, with 16 threads (AMD EPYC).

Then they were found with those settings in the hybrid HSE06, with no U.

```
       N       E                     dE             d eps       ncg     rms          rms(c)
DAV:   1    -0.401099662257E+03   -0.40110E+03   -0.49554E+00  7872   0.405E+01    0.345E+00
DAV:   2    -0.401229918795E+03   -0.13026E+00   -0.37385E+00  9080   0.234E+01    0.480E+00
DAV:   3    -0.401278472677E+03   -0.48554E-01   -0.58399E-01  9192   0.806E+00    0.421E+00
DAV:   4    -0.401282429741E+03   -0.39571E-02   -0.18748E-01  8176   0.352E+00    0.240E+00
DAV:   5    -0.401279204278E+03    0.32255E-02   -0.41823E-02  7448   0.211E+00    0.194E+00
DAV:   6    -0.401279158695E+03    0.45583E-04   -0.27603E-02  7472   0.133E+00    0.125E+00
DAV:   7    -0.401278385343E+03    0.77335E-03   -0.48330E-03  4400   0.106E+00    0.100E+00
DAV:   8    -0.401277718129E+03    0.66721E-03   -0.17167E-03  3096   0.600E-01    0.735E-01
DAV:   9    -0.401277348141E+03    0.36999E-03   -0.13933E-03  2928   0.552E-01    0.551E-01
DAV:  10    -0.401277141694E+03    0.20645E-03   -0.97981E-04  2792   0.606E-01    0.410E-01
DAV:  11    -0.401277095221E+03    0.46473E-04   -0.12783E-03  2752   0.437E-01    0.299E-01
DAV:  12    -0.401277086904E+03    0.83170E-05   -0.92690E-04  2688   0.626E-01    0.220E-01
DAV:  13    -0.401277137804E+03   -0.50900E-04   -0.10596E-03  2680   0.384E-01    0.158E-01
DAV:  14    -0.401277186545E+03   -0.48742E-04   -0.79827E-04  2632   0.572E-01
   1 F= -.40127719E+03 E0= -.40127719E+03  d E =-.166317E-16  mag=     0.0000
```

```
* Integrated atomic properties
# Integrable properties 1 to 4
# Id   cp   ncp   Name  Z   mult     Volume            Pop             Lap          electrons
  1    1    1      O    8   --   6.95144261E+01  9.39843549E+00  1.06780218E-02  7.32010940E+00
  2    2    2      O    8   --   7.36189192E+01  9.17011571E+00 -2.69105359E-01  7.20826908E+00
  3    3    3      O    8   --   7.49384372E+01  9.19247702E+00  2.21599741E-02  7.22250158E+00
  4    4    4      O    8   --   6.95446746E+01  9.30483348E+00 -6.59149270E-03  7.31967530E+00
  5    5    5      O    8   --   7.61454095E+01  9.23629465E+00 -2.83430598E-02  7.26259690E+00
  6    6    6      O    8   --   7.69340634E+01  9.25100126E+00 -5.27509915E-03  7.25270716E+00
  7    7    7      O    8   --   7.00333015E+01  9.45860642E+00  2.06167116E-02  7.33361027E+00
  8    8    8      O    8   --   7.41794699E+01  9.23673747E+00 -9.14627122E-02  7.23195663E+00
  9    9    9      O    8   --   7.43312730E+01  9.28479485E+00  1.65518246E-02  7.19694215E+00
  10   10   10     O    8   --   7.00009075E+01  9.31376452E+00 -3.41710364E-02  7.33405616E+00
  11   11   11     O    8   --   7.60868417E+01  9.24687638E+00 -1.63935785E-02  7.26385444E+00
  12   12   12     O    8   --   7.72118495E+01  9.25556539E+00 -2.78293380E-02  7.25291503E+00
  13   13   13     O    8   --   6.95798646E+01  9.26798994E+00 -5.82881011E-02  7.31990652E+00
  14   14   14     O    8   --   7.43284637E+01  9.24686136E+00  2.47600228E-01  7.19718762E+00
  15   15   15     O    8   --   7.50166176E+01  9.29345885E+00  3.90006333E-01  7.22256256E+00
  16   16   16     O    8   --   6.95694321E+01  9.36027611E+00  9.26833692E-03  7.31978786E+00
  17   17   17     O    8   --   7.72564764E+01  9.22680383E+00  2.01563324E-01  7.25430196E+00
  18   18   18     O    8   --   7.69930889E+01  9.22258576E+00  2.88037411E-01  7.25554614E+00
  19   19   19     O    8   --   7.00718031E+01  9.27502065E+00 -1.01083202E-01  7.33486295E+00
  20   20   20     O    8   --   7.49769618E+01  9.21459528E+00  6.62482992E-02  7.22177357E+00
  21   21   21     O    8   --   7.43737024E+01  9.18510573E+00  1.34768514E+00  7.19788388E+00
  22   22   22     O    8   --   7.00219465E+01  9.31190149E+00  6.53966686E-02  7.33442029E+00
  23   23   23     O    8   --   7.69166535E+01  9.23968323E+00  8.40082274E-02  7.25306685E+00
  24   24   24     O    8   --   7.72682174E+01  9.21089228E+00  1.44152994E+00  7.25682622E+00
  25   25   25     Fe   26  --   5.16056258E+01  2.32923278E+01  3.73217219E-02  1.41141818E+01
  26   26   26     Fe   26  --   5.07798186E+01  2.31534442E+01  1.84206224E-02  1.40953134E+01
  27   27   27     Fe   26  --   5.15295253E+01  2.36120406E+01  1.68884997E-02  1.41318284E+01
  28   28   28     Fe   26  --   5.08777993E+01  2.34890966E+01  5.98136258E-03  1.40944488E+01
  29   29   29     Fe   26  --   5.15651586E+01  2.35702439E+01 -5.30445151E-02  1.41135144E+01
  30   30   30     Fe   26  --   5.07742207E+01  2.35728543E+01  3.49318060E-02  1.40833243E+01
  31   31   31     Fe   26  --   5.15740060E+01  2.44466517E+01  6.74869223E-02  1.41136720E+01
  32   32   32     Fe   26  --   5.09285049E+01  2.36055460E+01  1.36529984E-02  1.40833047E+01
  33   33   33     Ni   28  --   5.65430129E+01  2.54287673E+01 -1.29426497E-02  1.66975756E+01
  34   34   34     Ni   28  --   5.65073848E+01  2.53376365E+01 -6.77990390E-02  1.67073766E+01
  35   35   35     Ni   28  --   5.67774974E+01  2.54555949E+01  5.64527818E-03  1.66929861E+01
  36   36   36     Ni   28  --   5.65556604E+01  2.56963917E+01  5.74863196E-02  1.67073509E+01
  37   37   37     Ni   28  --   5.67992179E+01  2.80307802E+01  2.02837899E-01  1.66930468E+01
  38   38   38     Ni   28  --   5.65391062E+01  2.61936218E+01  3.23975050E-02  1.67074374E+01
  39   39   39     Ni   28  --   5.68023429E+01  2.57700142E+01 -6.56749389E-03  1.66930918E+01
  40   40   40     Ni   28  --   5.65265031E+01  2.54776983E+01  2.58865208E-02  1.67071445E+01
  41   41   41     Cu   29  --   8.68854210E+01  2.78063936E+01  1.91777143E-01  1.03659374E+01
  42   42   42     Cu   29  --   9.54548544E+01  2.70664190E+01 -4.45660013E-03  1.04113727E+01
  43   43   43     Cu   29  --   8.62568820E+01  2.72231398E+01  1.83822576E-01  1.03649144E+01
  44   44   44     Cu   29  --   9.58122104E+01  2.71837412E+01 -2.14678966E-03  1.04130129E+01
  45   45   45     Cu   29  --   9.57654836E+01  2.75500809E+01 -4.58847181E-01  1.04110609E+01
  46   46   46     Cu   29  --   9.54101540E+01  2.79901479E+01 -1.91768332E-01  1.04095580E+01
  47   47   47     Cu   29  --   9.54246448E+01  2.78244496E+01 -3.67382981E-01  1.04112791E+01
  48   48   48     Cu   29  --   9.57602565E+01  3.10786417E+01 -3.30238905E+00  1.04099505E+01
------------------------------------------------------------------------------------------------
  Sum                            3.37836809E+03  8.42260401E+02 -8.65529870E-12  5.04000004E+02
```

The error bar is the root of the sum of the squares of the two changes in each element's mean. It covers the settings and the choice between these two functionals, and not the choice of how to divide space.

| Element | First run (e) | Lighter settings (e) | HSE06 (e) | ± |
| --- | --- | --- | --- | --- |
| Fe | +1.889 | +1.888 | +1.896 | 0.009 |
| Cu | +0.607 | +0.604 | +0.600 | 0.005 |
| Ni | +1.298 | +1.298 | +1.299 | 0.001 |
| O | -1.265 | -1.263 | -1.265 | 0.003 |

Hirshfeld's rule divides space otherwise. It shares the density at each point among the atoms in proportion to their free, neutral densities, and usually gives smaller charges. Here it was applied to the smooth valence density of the first run.

```
* Integrated atomic properties
# Integrable properties 1 to 4
# Id   cp   ncp   Name  Z   mult     Volume            Pop             Lap          electrons
  1    1    1      O    8   --   4.41090452E+01  8.25181909E+00 -2.53114224E+00  6.27567583E+00
  2    2    2      O    8   --   4.80180890E+01  8.28166406E+00 -2.05604780E+00  6.30684296E+00
  3    3    3      O    8   --   4.82567585E+01  8.35636923E+00 -2.11860294E+00  6.31038148E+00
  4    4    4      O    8   --   4.41413081E+01  8.24879945E+00 -2.53321562E+00  6.27639543E+00
  5    5    5      O    8   --   4.90163655E+01  8.31404673E+00 -2.19501028E+00  6.33181322E+00
  6    6    6      O    8   --   4.93027412E+01  8.33902218E+00 -2.17352900E+00  6.33177473E+00
  7    7    7      O    8   --   4.42275168E+01  8.24961118E+00 -2.57328474E+00  6.27940585E+00
  8    8    8      O    8   --   4.80036975E+01  8.32400767E+00 -2.13244156E+00  6.31111138E+00
  9    9    9      O    8   --   4.83816461E+01  8.38008812E+00 -2.04503735E+00  6.30596272E+00
  10   10   10     O    8   --   4.42153828E+01  8.24716533E+00 -2.57755723E+00  6.27919352E+00
  11   11   11     O    8   --   4.89866373E+01  8.30223126E+00 -2.19928285E+00  6.33195926E+00
  12   12   12     O    8   --   4.94743290E+01  8.34518046E+00 -2.17869711E+00  6.33266312E+00
  13   13   13     O    8   --   4.41495692E+01  8.26166173E+00 -2.53407762E+00  6.27636894E+00
  14   14   14     O    8   --   4.83898775E+01  8.33945571E+00 -2.03552941E+00  6.30602307E+00
  15   15   15     O    8   --   4.83147879E+01  8.39707469E+00 -2.12180647E+00  6.31053792E+00
  16   16   16     O    8   --   4.41479903E+01  8.25052656E+00 -2.53523616E+00  6.27632332E+00
  17   17   17     O    8   --   4.94753159E+01  8.32099266E+00 -2.17447797E+00  6.33272124E+00
  18   18   18     O    8   --   4.92526625E+01  8.31205132E+00 -2.17465815E+00  6.33134538E+00
  19   19   19     O    8   --   4.42369455E+01  8.23830633E+00 -2.57917789E+00  6.27952897E+00
  20   20   20     O    8   --   4.83003675E+01  8.32137631E+00 -2.11583450E+00  6.31055913E+00
  21   21   21     O    8   --   4.84137243E+01  8.31189388E+00 -2.03928450E+00  6.30604816E+00
  22   22   22     O    8   --   4.42192309E+01  8.23857266E+00 -2.57953499E+00  6.27938196E+00
  23   23   23     O    8   --   4.92767073E+01  8.33814476E+00 -2.17456578E+00  6.33175585E+00
  24   24   24     O    8   --   4.94102659E+01  8.31508251E+00 -2.17889803E+00  6.33228917E+00
  25   25   25     Fe   26  --   9.06667764E+01  2.50933012E+01  3.54608817E+00  1.55212123E+01
  26   26   26     Fe   26  --   9.37003958E+01  2.45906822E+01  3.63116153E+00  1.55452296E+01
  27   27   27     Fe   26  --   8.91853145E+01  2.70110443E+01  3.51551811E+00  1.55342965E+01
  28   28   28     Fe   26  --   9.40358912E+01  2.48089312E+01  3.62768068E+00  1.55441981E+01
  29   29   29     Fe   26  --   9.06374051E+01  2.50266727E+01  3.54753883E+00  1.55216843E+01
  30   30   30     Fe   26  --   9.48980172E+01  2.46105037E+01  3.65270268E+00  1.55379388E+01
  31   31   31     Fe   26  --   9.06427036E+01  2.49914359E+01  3.54885575E+00  1.55216446E+01
  32   32   32     Fe   26  --   9.53491007E+01  2.46185243E+01  3.64973814E+00  1.55367741E+01
  33   33   33     Ni   28  --   8.50803536E+01  2.88352546E+01  2.53733228E+00  1.77653717E+01
  34   34   34     Ni   28  --   8.16023794E+01  2.67611304E+01  2.47571232E+00  1.77512410E+01
  35   35   35     Ni   28  --   8.61779628E+01  2.70640697E+01  2.56747244E+00  1.77637605E+01
  36   36   36     Ni   28  --   8.16360099E+01  2.79639752E+01  2.45694215E+00  1.77499116E+01
  37   37   37     Ni   28  --   8.62055262E+01  2.79362616E+01  2.55503791E+00  1.77637386E+01
  38   38   38     Ni   28  --   8.16428881E+01  2.65790022E+01  2.47229631E+00  1.77506808E+01
  39   39   39     Ni   28  --   8.62299359E+01  2.68370066E+01  2.56622230E+00  1.77637148E+01
  40   40   40     Ni   28  --   8.16386244E+01  2.69577385E+01  2.46850534E+00  1.77507142E+01
  41   41   41     Cu   29  --   9.89612332E+01  2.80157632E+01  7.86745681E-01  1.07831056E+01
  42   42   42     Cu   29  --   1.06180278E+02  2.80021107E+01  6.85866590E-01  1.07940839E+01
  43   43   43     Cu   29  --   9.85072326E+01  2.74230575E+01  7.80068941E-01  1.07797342E+01
  44   44   44     Cu   29  --   1.06426542E+02  2.75065285E+01  7.07451530E-01  1.07956026E+01
  45   45   45     Cu   29  --   1.06434471E+02  2.87988186E+01  6.96097483E-01  1.07955644E+01
  46   46   46     Cu   29  --   1.06190827E+02  2.78549700E+01  6.87133056E-01  1.07940995E+01
  47   47   47     Cu   29  --   1.06187913E+02  2.75374622E+01  6.90708229E-01  1.07941449E+01
  48   48   48     Cu   29  --   1.06429349E+02  2.75970227E+01  7.04053700E-01  1.07954950E+01
------------------------------------------------------------------------------------------------
  Sum                            3.37836809E+03  8.41706411E+02  5.33991629E-10  5.04000004E+02
```

critic2 took 24.0 s, reading the grids included, with 16 threads (AMD EPYC).

| Element | Valence | Mean N | Hirshfeld charge (e) | Bader charge (e) |
| --- | --- | --- | --- | --- |
| Fe | 16 | 15.533 | +0.467 | +1.889 |
| Cu | 11 | 10.791 | +0.209 | +0.607 |
| Ni | 18 | 17.757 | +0.243 | +1.298 |
| O | 6 | 6.306 | -0.306 | -1.265 |

The nominal charges are oxidation states that were assumed with the composition, and not calculated, so they need not be this structure's. Against them the mean Bader charges are Fe +1.89 for +2 (94%), Cu +0.61 for +2 (30%), Ni +1.30 for +2 (65%) and O -1.26 for -2 (63%).

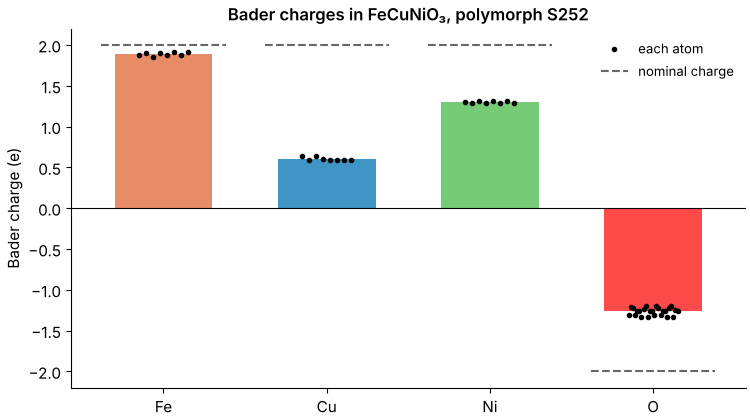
The Bader charge of each atom (dots) and each element's mean (bars), with the assumed nominal charges (dashed).

Neighbours are pairs with no third atom in the sphere that they span, and within 1.2 times either atom's nearest distance, with each distance scaled by the two covalent radii. A contact with under a fifth of the density of the densest one between the same elements is left out, as is one whose line dips twice. Along each pair's straight line the density of all electrons was interpolated, and its least value found. That lies close to the bond critical point of an unbent bond. It is low where closed shells touch, and higher where electrons are shared. Its place divides the distance into two radii.

| Pair | Distance (Å) | In the cell | Least density (e/Å³) | First radius (Å) | Second radius (Å) |
| --- | --- | --- | --- | --- | --- |
| Cu7–O23 | 1.817 | 1 | 0.845 | 0.89 | 0.93 |
| Cu2–O6 | 1.818 | 1 | 0.844 | 0.89 | 0.93 |
| Cu6–O18 | 1.819 | 1 | 0.841 | 0.89 | 0.93 |
| Cu4–O9 | 1.821 | 1 | 0.841 | 0.89 | 0.93 |
| Cu5–O14 | 1.821 | 1 | 0.842 | 0.89 | 0.93 |
| Cu8–O21 | 1.821 | 1 | 0.842 | 0.89 | 0.93 |
| Cu4–O12 | 1.822 | 1 | 0.833 | 0.89 | 0.93 |
| Cu5–O17 | 1.823 | 1 | 0.833 | 0.89 | 0.93 |
| Cu6–O15 | 1.824 | 1 | 0.829 | 0.89 | 0.93 |
| Cu8–O24 | 1.824 | 1 | 0.829 | 0.89 | 0.93 |
| Cu2–O3 | 1.825 | 1 | 0.826 | 0.89 | 0.93 |
| Cu7–O20 | 1.825 | 1 | 0.826 | 0.89 | 0.93 |
| Cu1–O2 | 1.840 | 1 | 0.799 | 0.90 | 0.94 |
| Cu1–O5 | 1.842 | 1 | 0.793 | 0.90 | 0.94 |
| Cu3–O11 | 1.844 | 1 | 0.789 | 0.90 | 0.94 |
| Cu3–O8 | 1.849 | 1 | 0.779 | 0.91 | 0.94 |
| Fe1–O9 | 1.934 | 1 | 0.722 | 0.95 | 0.99 |
| Fe7–O14 | 1.935 | 1 | 0.720 | 0.95 | 0.99 |
| Fe5–O21 | 1.937 | 1 | 0.718 | 0.95 | 0.99 |
| Fe3–O2 | 1.938 | 1 | 0.717 | 0.95 | 0.99 |
| Fe1–O3 | 1.962 | 2 | 0.665 | 0.96 | 1.00 |
| Fe7–O20 | 1.963 | 1 | 0.664 | 0.96 | 1.00 |
| Fe7–O20 | 1.964 | 1 | 0.663 | 0.96 | 1.00 |
| Fe5–O15 | 1.965 | 2 | 0.661 | 0.96 | 1.00 |
| Fe3–O8 | 1.973 | 1 | 0.638 | 0.97 | 1.01 |
| Fe3–O8 | 1.980 | 1 | 0.643 | 0.97 | 1.01 |
| Fe2–O18 | 2.008 | 1 | 0.595 | 0.98 | 1.02 |
| Fe4–O24 | 2.012 | 1 | 0.589 | 0.99 | 1.03 |
| Fe2–O24 | 2.020 | 1 | 0.578 | 0.99 | 1.03 |
| Fe4–O18 | 2.020 | 1 | 0.577 | 0.99 | 1.03 |
| Fe8–O23 | 2.020 | 1 | 0.578 | 0.99 | 1.03 |
| Fe4–O11 | 2.021 | 1 | 0.579 | 0.99 | 1.03 |
| Fe6–O23 | 2.021 | 1 | 0.577 | 0.99 | 1.03 |
| Fe8–O6 | 2.021 | 1 | 0.577 | 0.99 | 1.03 |
| Fe2–O5 | 2.022 | 1 | 0.578 | 0.99 | 1.03 |
| Fe6–O6 | 2.022 | 2 | 0.575 | 0.99 | 1.03 |
| Fe6–O12 | 2.022 | 1 | 0.576 | 0.99 | 1.03 |
| Fe6–O23 | 2.022 | 1 | 0.576 | 0.99 | 1.03 |
| Fe6–O17 | 2.023 | 1 | 0.575 | 0.99 | 1.03 |
| Fe8–O12 | 2.026 | 1 | 0.570 | 0.99 | 1.03 |
| Fe8–O17 | 2.026 | 2 | 0.571 | 0.99 | 1.03 |
| Fe8–O12 | 2.027 | 1 | 0.570 | 0.99 | 1.03 |
| Fe2–O18 | 2.029 | 1 | 0.565 | 0.99 | 1.03 |
| Fe4–O5 | 2.031 | 1 | 0.569 | 1.00 | 1.04 |
| Fe2–O11 | 2.032 | 1 | 0.567 | 1.00 | 1.04 |
| Fe4–O24 | 2.034 | 1 | 0.559 | 1.00 | 1.04 |
| Fe4–O5 | 2.052 | 1 | 0.528 | 1.01 | 1.05 |
| Fe2–O11 | 2.053 | 1 | 0.527 | 1.01 | 1.05 |
| Fe3–O7 | 2.101 | 1 | 0.472 | 1.03 | 1.07 |
| Fe5–O22 | 2.150 | 1 | 0.422 | 1.05 | 1.10 |
| Fe7–O19 | 2.151 | 1 | 0.422 | 1.05 | 1.10 |
| Fe5–O22 | 2.152 | 1 | 0.420 | 1.05 | 1.10 |
| Fe7–O19 | 2.152 | 1 | 0.420 | 1.05 | 1.10 |
| Fe1–O10 | 2.153 | 1 | 0.419 | 1.05 | 1.10 |
| Fe1–O10 | 2.155 | 1 | 0.417 | 1.06 | 1.10 |
| Fe3–O1 | 2.156 | 1 | 0.416 | 1.06 | 1.10 |
| Fe5–O16 | 2.162 | 1 | 0.413 | 1.06 | 1.10 |
| Fe7–O13 | 2.164 | 1 | 0.411 | 1.06 | 1.10 |
| Fe1–O4 | 2.166 | 1 | 0.409 | 1.06 | 1.10 |
| Fe3–O7 | 2.208 | 1 | 0.368 | 1.08 | 1.13 |
| Ni3–O9 | 1.994 | 2 | 0.543 | 0.96 | 1.04 |
| Ni5–O14 | 1.994 | 2 | 0.543 | 0.96 | 1.04 |
| Ni7–O21 | 1.994 | 1 | 0.544 | 0.96 | 1.04 |
| Ni7–O21 | 1.995 | 1 | 0.542 | 0.96 | 1.04 |
| Ni1–O2 | 1.997 | 1 | 0.543 | 0.96 | 1.04 |
| Ni3–O3 | 2.005 | 1 | 0.522 | 0.96 | 1.04 |
| Ni5–O20 | 2.006 | 1 | 0.520 | 0.96 | 1.04 |
| Ni7–O15 | 2.006 | 1 | 0.522 | 0.96 | 1.04 |
| Ni1–O8 | 2.010 | 1 | 0.519 | 0.96 | 1.05 |
| Ni1–O2 | 2.016 | 1 | 0.509 | 0.97 | 1.05 |
| Ni2–O4 | 2.072 | 1 | 0.447 | 0.99 | 1.08 |
| Ni4–O1 | 2.074 | 1 | 0.446 | 1.00 | 1.08 |
| Ni8–O13 | 2.074 | 1 | 0.445 | 1.00 | 1.08 |
| Ni6–O16 | 2.075 | 2 | 0.444 | 1.00 | 1.08 |
| Ni8–O13 | 2.075 | 1 | 0.444 | 1.00 | 1.08 |
| Ni2–O4 | 2.076 | 1 | 0.443 | 1.00 | 1.08 |
| Ni4–O1 | 2.084 | 1 | 0.433 | 1.00 | 1.08 |
| Ni2–O10 | 2.085 | 1 | 0.431 | 1.00 | 1.08 |
| Ni6–O22 | 2.087 | 1 | 0.429 | 1.00 | 1.09 |
| Ni8–O19 | 2.087 | 1 | 0.429 | 1.00 | 1.09 |
| Ni4–O7 | 2.088 | 1 | 0.429 | 1.00 | 1.09 |
| Ni4–O4 | 2.091 | 1 | 0.426 | 1.00 | 1.09 |
| Ni6–O13 | 2.094 | 1 | 0.422 | 1.01 | 1.09 |
| Ni8–O16 | 2.094 | 1 | 0.423 | 1.01 | 1.09 |
| Ni2–O1 | 2.096 | 1 | 0.420 | 1.01 | 1.09 |
| Ni2–O7 | 2.107 | 1 | 0.408 | 1.01 | 1.10 |
| Ni4–O10 | 2.107 | 1 | 0.407 | 1.01 | 1.10 |
| Ni4–O10 | 2.110 | 1 | 0.404 | 1.01 | 1.10 |
| Ni8–O22 | 2.110 | 2 | 0.404 | 1.01 | 1.10 |
| Ni6–O19 | 2.111 | 2 | 0.403 | 1.01 | 1.10 |
| Ni2–O7 | 2.112 | 1 | 0.402 | 1.01 | 1.10 |
| Ni1–O1 | 2.134 | 1 | 0.381 | 1.02 | 1.11 |
| Ni1–O7 | 2.146 | 1 | 0.368 | 1.03 | 1.12 |
| Ni3–O10 | 2.148 | 1 | 0.366 | 1.03 | 1.12 |
| Ni7–O22 | 2.149 | 1 | 0.365 | 1.03 | 1.12 |
| Ni5–O19 | 2.150 | 1 | 0.365 | 1.03 | 1.12 |
| Ni5–O13 | 2.156 | 1 | 0.361 | 1.03 | 1.12 |
| Ni3–O4 | 2.158 | 1 | 0.360 | 1.04 | 1.12 |
| Ni5–O13 | 2.158 | 1 | 0.360 | 1.04 | 1.12 |
| Ni7–O16 | 2.158 | 1 | 0.360 | 1.04 | 1.12 |
| Ni3–O4 | 2.159 | 1 | 0.359 | 1.04 | 1.12 |
| Ni7–O16 | 2.159 | 1 | 0.359 | 1.04 | 1.12 |
| Ni1–O1 | 2.169 | 1 | 0.350 | 1.02 | 1.15 |
| Cu1–Cu3 | 2.582 | 1 | 0.234 | 1.29 | 1.29 |
| Cu1–Cu3 | 2.595 | 1 | 0.230 | 1.30 | 1.30 |
| Ni1–Ni2 | 2.964 | 1 | 0.135 | 1.48 | 1.48 |
| Ni3–Ni4 | 2.970 | 1 | 0.133 | 1.49 | 1.49 |
| Ni3–Ni4 | 2.971 | 1 | 0.133 | 1.49 | 1.49 |
| Ni5–Ni6 | 2.971 | 1 | 0.133 | 1.49 | 1.49 |
| Ni7–Ni8 | 2.972 | 1 | 0.133 | 1.49 | 1.49 |
| Ni5–Ni6 | 2.973 | 1 | 0.132 | 1.49 | 1.49 |
| Ni7–Ni8 | 2.973 | 1 | 0.132 | 1.49 | 1.49 |
| Ni1–Ni2 | 2.977 | 1 | 0.131 | 1.49 | 1.49 |
| Ni5–Ni8 | 2.986 | 1 | 0.135 | 1.49 | 1.49 |
| Ni2–Ni3 | 2.987 | 1 | 0.135 | 1.49 | 1.49 |
| Ni6–Ni7 | 2.988 | 1 | 0.135 | 1.49 | 1.49 |

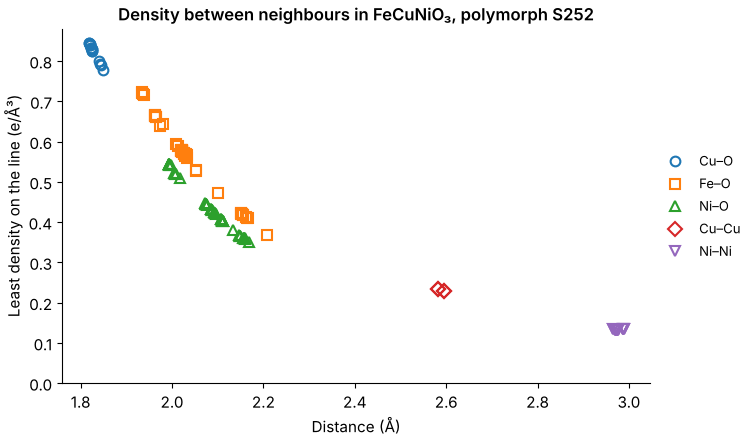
The least electron density on the straight line between each pair of neighbours, against their distance.

This is the density in e/Å³ along the densest contact of each pair of elements, against the share of the way from the first atom to the second.

| Share | Cu–O, 1.82 Å | Fe–O, 1.93 Å | Ni–O, 1.99 Å | Cu–Cu, 2.58 Å | Ni–Ni, 2.99 Å |
| --- | --- | --- | --- | --- | --- |
| 0.15 | 41.9 | 27.1 | 29.9 | 19.9 | 12.6 |
| 0.20 | 23.4 | 17 | 15.7 | 6.92 | 3.81 |
| 0.25 | 11.1 | 8.85 | 6.96 | 2.5 | 1.27 |
| 0.30 | 4.98 | 4.26 | 3.02 | 1.07 | 0.512 |
| 0.35 | 2.36 | 2.1 | 1.41 | 0.549 | 0.265 |
| 0.40 | 1.3 | 1.16 | 0.782 | 0.339 | 0.177 |
| 0.45 | 0.917 | 0.799 | 0.569 | 0.255 | 0.144 |
| 0.50 | 0.848 | 0.722 | 0.554 | 0.234 | 0.135 |
| 0.55 | 0.977 | 0.821 | 0.667 | 0.255 | 0.146 |
| 0.60 | 1.28 | 1.08 | 0.915 | 0.338 | 0.182 |
| 0.65 | 1.79 | 1.55 | 1.35 | 0.55 | 0.27 |
| 0.70 | 2.58 | 2.28 | 2.04 | 1.07 | 0.514 |
| 0.75 | 3.71 | 3.38 | 3.12 | 2.51 | 1.26 |
| 0.80 | 5.19 | 4.91 | 4.65 | 6.94 | 3.79 |
| 0.85 | 7.09 | 6.84 | 6.61 | 20 | 12.6 |

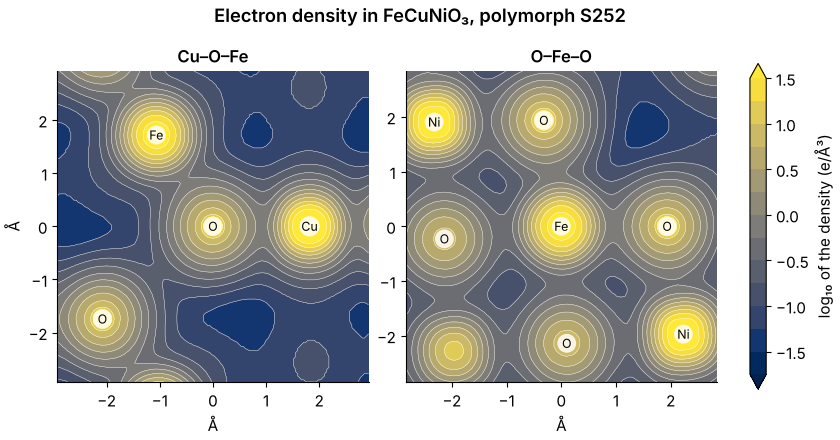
The density of all electrons in planes through Cu–O–Fe and O–Fe–O, with contours a quarter of a decade apart. Atoms within 0.35 Å of a plane are labelled.

The electron localisation function, ELF, is near 1 where electrons pair, 0.5 in a uniform gas, and near 0 between closed shells. It was found from the smooth valence orbitals, as the mean of the two spins', on a grid of 18×32×196 points, so it is only qualitative near a nucleus, and means nothing inside the cores. These are its values along the same lines.

| Share | Cu–O | Fe–O | Ni–O | Cu–Cu | Ni–Ni |
| --- | --- | --- | --- | --- | --- |
| 0.25 | 0.02 | 0.65 | 0.39 | 0.20 | 0.28 |
| 0.30 | 0.05 | 0.54 | 0.25 | 0.24 | 0.16 |
| 0.35 | 0.09 | 0.36 | 0.15 | 0.22 | 0.10 |
| 0.40 | 0.12 | 0.21 | 0.09 | 0.21 | 0.08 |
| 0.45 | 0.14 | 0.17 | 0.08 | 0.20 | 0.07 |
| 0.50 | 0.29 | 0.26 | 0.20 | 0.20 | 0.07 |
| 0.55 | 0.53 | 0.47 | 0.46 | 0.20 | 0.07 |
| 0.60 | 0.73 | 0.68 | 0.70 | 0.20 | 0.08 |
| 0.65 | 0.83 | 0.82 | 0.83 | 0.23 | 0.10 |
| 0.70 | 0.85 | 0.85 | 0.85 | 0.24 | 0.16 |
| 0.75 | 0.81 | 0.83 | 0.84 | 0.20 | 0.27 |

| Pair | Mean ELF where the density is least |
| --- | --- |
| Cu–O | 0.24 |
| Fe–O | 0.21 |
| Ni–O | 0.12 |
| Cu–Cu | 0.20 |
| Ni–Ni | 0.07 |

Its maxima above 0.6 that lie over 0.45 Å from every nucleus mark bonding pairs, lone pairs, or the closed outer shell of an anion or a cation. One this close to a heavy atom can lie inside its core. In a void with almost no density the function is unreliable. Those over 0.5 Å beyond the nearest atom's covalent radius aren't listed. This is the highest beside each site.

| Nearest site | ELF | Fractional position | Distance (Å) | Next nearest | Its distance (Å) |
| --- | --- | --- | --- | --- | --- |
| O2 | 0.86 | 0.889 0.719 0.857 | 0.57 | Ni1 | 1.52 |
| O21 | 0.86 | 0.556 0.281 0.148 | 0.59 | Ni7 | 1.43 |
| O9 | 0.86 | 0.000 0.281 0.653 | 0.61 | Ni3 | 1.41 |
| O5 | 0.85 | 0.167 0.906 0.964 | 0.62 | Fe4 | 1.57 |
| O11 | 0.85 | 0.944 0.406 0.964 | 0.58 | Fe2 | 1.61 |
| O14 | 0.85 | 0.833 0.750 0.347 | 0.59 | Ni5 | 1.42 |
| O8 | 0.85 | 0.222 0.375 0.852 | 0.58 | Ni1 | 1.45 |
| O24 | 0.85 | 0.500 0.125 0.026 | 0.57 | Fe4 | 1.49 |
| O23 | 0.85 | 0.722 0.375 0.474 | 0.60 | Fe6 | 1.44 |
| O17 | 0.85 | 0.222 0.875 0.474 | 0.61 | Fe8 | 1.44 |
| O18 | 0.85 | 0.000 0.625 0.026 | 0.57 | Fe2 | 1.48 |
| O15 | 0.85 | 0.889 0.625 0.148 | 0.55 | Ni7 | 1.48 |
| O20 | 0.85 | 0.500 0.375 0.347 | 0.55 | Ni5 | 1.45 |
| O12 | 0.85 | 0.944 0.094 0.531 | 0.59 | Fe8 | 1.52 |
| O6 | 0.85 | 0.556 0.781 0.531 | 0.57 | Fe8 | 1.52 |
| O3 | 0.85 | 0.500 0.781 0.653 | 0.59 | Fe1 | 1.38 |
| O19 | 0.84 | 0.444 0.031 0.276 | 0.60 | Ni8 | 1.49 |
| O10 | 0.84 | 0.667 0.969 0.724 | 0.57 | Ni2 | 1.52 |
| O13 | 0.84 | 0.111 0.375 0.276 | 0.60 | Ni8 | 1.48 |
| O4 | 0.84 | 0.333 0.625 0.724 | 0.59 | Ni2 | 1.49 |
| O7 | 0.84 | 0.222 0.000 0.776 | 0.59 | Ni4 | 1.52 |
| O1 | 0.84 | 0.611 0.469 0.801 | 0.57 | Ni1 | 1.61 |
| O22 | 0.84 | 0.944 0.969 0.219 | 0.59 | Ni6 | 1.52 |
| O16 | 0.84 | 0.444 0.656 0.199 | 0.61 | Fe5 | 1.57 |

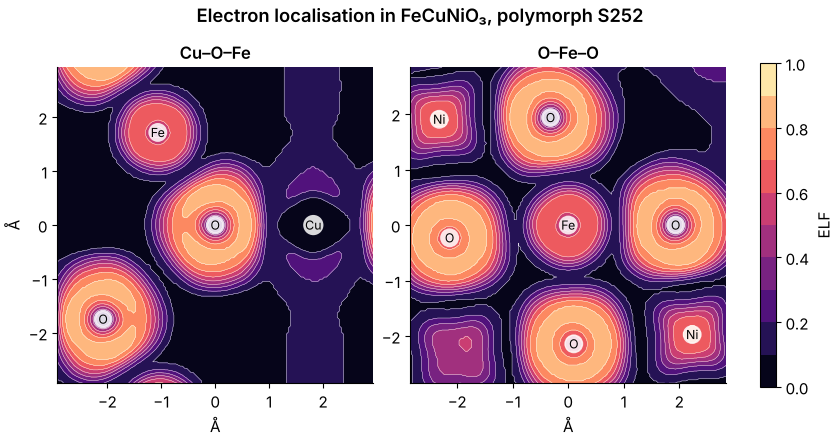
The electron localisation function of the valence electrons in planes through Cu–O–Fe and O–Fe–O. Atoms within 0.35 Å of a plane are labelled, and values inside their cores mean nothing. Any specks or ragged edges where the density is low are numerical noise.

VASP averages an electron's electrostatic energy in the smooth density over a small sphere round each nucleus. Between atoms of one element, a lower energy tends to bind the core electrons more tightly. It isn't a core level, which also feels exchange and correlation, and the true shape of the atom's own shells inside its sphere. So calculated core levels can split by more or less. These are VASP's values in eV, with the atoms in order of atomic number.

```
 average (electrostatic) potential at core
       1-118.5189       2-118.2452       3-118.6786       4-118.5252       5-118.3659
       6-118.4516       7-118.7389       8-118.5583       9-118.3349      10-118.7797
      11-118.3798      12-118.4231      13-118.5524      14-118.3405      15-118.6690
      16-118.5540      17-118.4259      18-118.4472      19-118.8014      20-118.6791
      21-118.3314      22-118.8055      23-118.4554      24-118.4216      25 -92.8922
      26 -92.6189      27 -92.7477      28 -92.6197      29 -92.8991      30 -92.6667
      31 -92.9013      32 -92.6752      33 -87.7320      34 -88.0891      35 -87.7452
      36 -88.1094      37 -87.7603      38 -88.1398      39 -87.7567      40 -88.1381
      41 -57.8337      42 -58.0936      43 -57.9023      44 -58.0429      45 -58.0461
      46 -58.0838      47 -58.0961      48 -58.0349
```

| Site | Energy at the core (eV) | Below the element's mean (eV) | Madelung potential of the Bader charges (V) | Of the nominal charges (V) |
| --- | --- | --- | --- | --- |
| Fe1 | -92.892 | +0.14 | -20.45 | -29.35 |
| Fe2 | -92.619 | -0.13 | -21.15 | -26.40 |
| Fe3 | -92.748 | 0.00 | -20.30 | -29.73 |
| Fe4 | -92.620 | -0.13 | -21.14 | -26.43 |
| Fe5 | -92.899 | +0.15 | -20.45 | -29.21 |
| Fe6 | -92.667 | -0.09 | -21.32 | -26.23 |
| Fe7 | -92.901 | +0.15 | -20.45 | -29.23 |
| Fe8 | -92.675 | -0.08 | -21.29 | -26.26 |
| Cu1 | -57.834 | -0.18 | -9.35 | -16.17 |
| Cu2 | -58.094 | +0.08 | -8.73 | -13.71 |
| Cu3 | -57.902 | -0.11 | -9.22 | -16.16 |
| Cu4 | -58.043 | +0.03 | -8.84 | -13.72 |
| Cu5 | -58.046 | +0.03 | -8.84 | -13.66 |
| Cu6 | -58.084 | +0.07 | -8.75 | -13.65 |
| Cu7 | -58.096 | +0.08 | -8.73 | -13.66 |
| Cu8 | -58.035 | +0.02 | -8.85 | -13.65 |
| Ni1 | -87.732 | -0.20 | -15.90 | -29.10 |
| Ni2 | -88.089 | +0.16 | -15.16 | -32.36 |
| Ni3 | -87.745 | -0.19 | -15.92 | -28.67 |
| Ni4 | -88.109 | +0.18 | -15.13 | -32.31 |
| Ni5 | -87.760 | -0.17 | -15.90 | -28.53 |
| Ni6 | -88.140 | +0.21 | -15.07 | -32.03 |
| Ni7 | -87.757 | -0.18 | -15.90 | -28.50 |
| Ni8 | -88.138 | +0.20 | -15.08 | -32.04 |
| O1 | -118.519 | 0.00 | +16.19 | +16.18 |
| O2 | -118.245 | -0.27 | +14.03 | +23.77 |
| O3 | -118.679 | +0.16 | +15.09 | +24.67 |
| O4 | -118.525 | +0.01 | +16.21 | +16.31 |
| O5 | -118.366 | -0.15 | +15.40 | +24.44 |
| O6 | -118.452 | -0.07 | +15.47 | +25.38 |
| O7 | -118.739 | +0.22 | +16.89 | +15.74 |
| O8 | -118.558 | +0.04 | +14.98 | +23.64 |
| O9 | -118.335 | -0.19 | +14.07 | +24.85 |
| O10 | -118.780 | +0.26 | +16.97 | +15.92 |
| O11 | -118.380 | -0.14 | +15.42 | +24.47 |
| O12 | -118.423 | -0.10 | +15.41 | +25.33 |
| O13 | -118.552 | +0.03 | +16.25 | +16.53 |
| O14 | -118.341 | -0.18 | +14.06 | +24.95 |
| O15 | -118.669 | +0.15 | +15.05 | +24.77 |
| O16 | -118.554 | +0.03 | +16.26 | +16.54 |
| O17 | -118.426 | -0.09 | +15.41 | +25.36 |
| O18 | -118.447 | -0.07 | +15.47 | +25.36 |
| O19 | -118.801 | +0.28 | +17.01 | +16.12 |
| O20 | -118.679 | +0.16 | +15.07 | +24.76 |
| O21 | -118.331 | -0.19 | +14.04 | +24.96 |
| O22 | -118.805 | +0.29 | +17.02 | +16.14 |
| O23 | -118.455 | -0.06 | +15.47 | +25.41 |
| O24 | -118.422 | -0.10 | +15.43 | +25.33 |

The Madelung potentials are Ewald sums over point charges at the other nuclei. A higher one binds electrons more tightly, but it leaves out the atom's own charge and the shapes of its neighbours, so it need not follow small shifts. Their energy, E = ½ Σ qV, is -10.33 eV per atom with the Bader charges and -23.08 with the nominal ones.

## Thermal expansion and heat capacity of polymorph S252

The phonons here are calculated in the learned interatomic potential that was used for the structure search.

A harmonic crystal doesn't expand. A real one does because its frequencies change with strain, so that straining it can lower the phonons' free energy at the cost of some elastic energy. Two routes are taken. The first expands to first order about the static structure, which gives every direction. The second finds the least of the free energy over several volumes, which also gives the bulk modulus against temperature, but it keeps the static shape of the cell at each volume. Neither includes the change of frequency that the phonons' own amplitudes bring.

### Polymorph S252

The structure (P1, 48 atoms) was taken from DFT and relaxed again in the learned potential, since phonons need a structure at rest in the forces that are used. Its volume went from 10.430 to 10.423 Å³ per atom, a change of −0.1%, and the furthest that an atom moved within the cell was 0.039 Å. The conventional cell is then a = 2.995, b = 5.194 and c = 32.231 Å, with α = 92.8°, β = 92.6° and γ = 90.0°.

The force constants come from moving each of the 48 atoms of the primitive cell by ±0.02 Å along three axes, in a supercell of 3600 atoms whose shortest repeat is 34.0 Å. On a mesh of 18×10×2 wave vectors, which avoids Γ, the frequencies reach 22.20 THz and average 9.92 THz. The lowest is 0.50 THz, so none is imaginary.

The mesh's modes are spread as follows, per atom of the crystal. Each mode is divided among the elements by their shares of its kinetic energy.

| Frequency (THz) | All | O | Fe | Ni | Cu |
| --- | --- | --- | --- | --- | --- |
| 0.00 to 0.74 | 0.0014 | 0.0003 | 0.0003 | 0.0004 | 0.0004 |
| 0.74 to 1.48 | 0.0089 | 0.0019 | 0.0025 | 0.0020 | 0.0024 |
| 1.48 to 2.22 | 0.0249 | 0.0043 | 0.0059 | 0.0047 | 0.0099 |
| 2.22 to 2.96 | 0.2380 | 0.0112 | 0.0215 | 0.0107 | 0.1946 |
| 2.96 to 3.70 | 0.1213 | 0.0093 | 0.0169 | 0.0128 | 0.0824 |
| 3.70 to 4.44 | 0.1455 | 0.0178 | 0.0592 | 0.0300 | 0.0385 |
| 4.44 to 5.18 | 0.2211 | 0.0252 | 0.0783 | 0.0793 | 0.0382 |
| 5.18 to 5.92 | 0.1992 | 0.0214 | 0.0550 | 0.0926 | 0.0301 |
| 5.92 to 6.66 | 0.1315 | 0.0140 | 0.0348 | 0.0647 | 0.0179 |
| 6.66 to 7.40 | 0.0887 | 0.0098 | 0.0300 | 0.0396 | 0.0093 |
| 7.40 to 8.14 | 0.0965 | 0.0097 | 0.0242 | 0.0564 | 0.0062 |
| 8.14 to 8.88 | 0.0745 | 0.0094 | 0.0262 | 0.0245 | 0.0144 |
| 8.88 to 9.62 | 0.1304 | 0.0506 | 0.0369 | 0.0282 | 0.0148 |
| 9.62 to 10.36 | 0.1089 | 0.0596 | 0.0311 | 0.0131 | 0.0051 |
| 10.36 to 11.10 | 0.1666 | 0.1356 | 0.0202 | 0.0083 | 0.0025 |
| 11.10 to 11.84 | 0.1365 | 0.1219 | 0.0076 | 0.0056 | 0.0014 |
| 11.84 to 12.58 | 0.1613 | 0.1461 | 0.0072 | 0.0064 | 0.0017 |
| 12.58 to 13.32 | 0.1453 | 0.1306 | 0.0070 | 0.0059 | 0.0018 |
| 13.32 to 14.06 | 0.0935 | 0.0818 | 0.0067 | 0.0042 | 0.0008 |
| 14.06 to 14.80 | 0.0829 | 0.0747 | 0.0052 | 0.0025 | 0.0004 |
| 14.80 to 15.54 | 0.1039 | 0.0943 | 0.0065 | 0.0023 | 0.0009 |
| 15.54 to 16.28 | 0.1043 | 0.0951 | 0.0057 | 0.0029 | 0.0006 |
| 16.28 to 17.02 | 0.0584 | 0.0532 | 0.0036 | 0.0013 | 0.0004 |
| 17.02 to 17.76 | 0.0409 | 0.0378 | 0.0020 | 0.0006 | 0.0004 |
| 17.76 to 18.50 | 0.0479 | 0.0457 | 0.0015 | 0.0001 | 0.0007 |
| 18.50 to 19.24 | 0.0875 | 0.0816 | 0.0022 | 0.0003 | 0.0034 |
| 19.24 to 19.98 | 0.0762 | 0.0665 | 0.0011 | 0.0003 | 0.0082 |
| 19.98 to 20.72 | 0.0719 | 0.0622 | 0.0007 | 0.0003 | 0.0087 |
| 20.72 to 21.46 | 0.0221 | 0.0193 | 0.0001 | 0.0000 | 0.0027 |
| 21.46 to 22.20 | 0.0102 | 0.0090 | 0.0000 | 0.0000 | 0.0012 |

#### Heat capacity and entropy

With x = hν/kT, a mode adds k·x²eˣ/(eˣ − 1)² to the heat capacity, k[x/(eˣ − 1) − ln(1 − e⁻ˣ)] to the entropy, and hν/2 + kT ln(1 − e⁻ˣ) to the free energy. These are averaged over the mesh, and given per atom. The mean square frequency is 126.44 THz², which corresponds to a Debye temperature of (h/k)·√(5⟨ν²⟩/3) = 697 K.

| T (K) | Free energy (meV) | Energy (meV) | Entropy (k) | Cv (k) | Cv (J/(g K)) |
| --- | --- | --- | --- | --- | --- |
| 0 | 61.51 | 61.51 | 0.0000 | 0.0000 | 0.0000 |
| 30 | 61.49 | 61.58 | 0.0355 | 0.1174 | 0.0259 |
| 40 | 61.44 | 61.74 | 0.0853 | 0.2378 | 0.0525 |
| 50 | 61.34 | 62.00 | 0.1525 | 0.3705 | 0.0817 |
| 75 | 60.79 | 63.15 | 0.3656 | 0.6997 | 0.1544 |
| 100 | 59.74 | 65.00 | 0.6094 | 1.0048 | 0.2217 |
| 125 | 58.16 | 67.46 | 0.8639 | 1.2815 | 0.2828 |
| 150 | 56.02 | 70.49 | 1.1196 | 1.5257 | 0.3367 |
| 200 | 50.12 | 77.95 | 1.6148 | 1.9138 | 0.4223 |
| 250 | 42.16 | 86.82 | 2.0730 | 2.1873 | 0.4827 |
| 300 | 32.32 | 96.68 | 2.4897 | 2.3784 | 0.5248 |
| 350 | 20.76 | 107.24 | 2.8671 | 2.5135 | 0.5546 |
| 400 | 7.66 | 118.29 | 3.2094 | 2.6110 | 0.5761 |
| 450 | −6.85 | 129.70 | 3.5213 | 2.6830 | 0.5920 |
| 500 | −22.65 | 141.38 | 3.8069 | 2.7373 | 0.6040 |
| 600 | −57.69 | 165.32 | 4.3132 | 2.8120 | 0.6205 |
| 700 | −96.79 | 189.77 | 4.7504 | 2.8592 | 0.6309 |
| 800 | −139.41 | 214.55 | 5.1344 | 2.8909 | 0.6379 |
| 900 | −185.16 | 239.56 | 5.4763 | 2.9130 | 0.6428 |
| 1000 | −233.69 | 264.74 | 5.7841 | 2.9291 | 0.6463 |

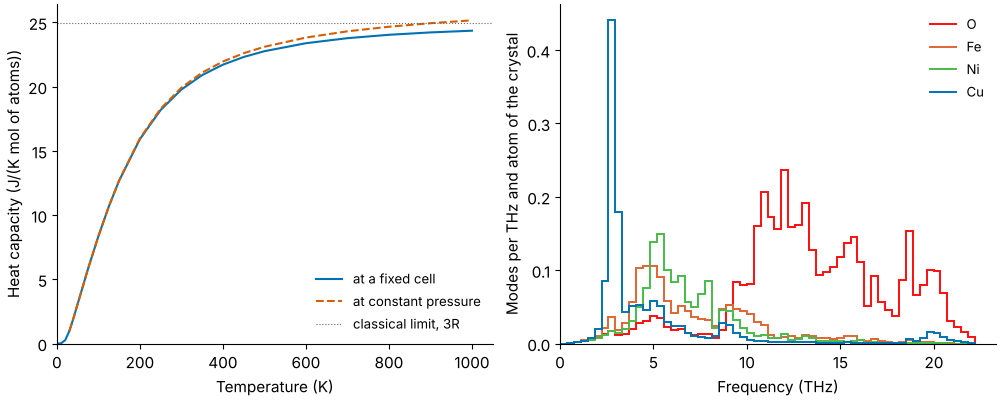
The lattice's heat capacity in S252 (left), and the density of the phonons from which it comes, divided among the elements by their shares of each mode's kinetic energy (right).

#### Stiffness

The cell was strained by ±0.6% in each of the six Voigt directions, with shears as engineering strains, and its atoms were relaxed each time. x, y and z are the Cartesian axes in which the conventional cell's unit vectors are a = (1.000, 0.000, 0.000), b = (0.000, 1.000, 0.000), c = (−0.045, −0.048, 0.998). Stresses are in GPa, and positive in tension.

| Strain | xx | yy | zz | yz | xz | xy | Energy (meV/atom) | Largest shift (Å) |
| --- | --- | --- | --- | --- | --- | --- | --- | --- |
| +xx | 1.535 | 0.626 | 0.755 | 0.002 | −0.002 | −0.003 | 0.301 | 0.006 |
| −xx | −1.584 | −0.644 | −0.785 | −0.004 | 0.000 | 0.001 | 0.307 | 0.005 |
| +yy | 0.627 | 1.516 | 0.722 | 0.001 | 0.001 | 0.001 | 0.297 | 0.005 |
| −yy | −0.644 | −1.560 | −0.750 | 0.006 | −0.002 | −0.001 | 0.303 | 0.005 |
| +zz | 0.749 | 0.716 | 2.335 | 0.014 | 0.001 | 0.001 | 0.458 | 0.009 |
| −zz | −0.790 | −0.757 | −2.381 | −0.014 | −0.002 | −0.001 | 0.463 | 0.010 |
| +yz | 0.005 | −0.002 | 0.019 | 0.175 | 0.000 | 0.000 | 0.034 | 0.017 |
| −yz | −0.002 | 0.004 | −0.008 | −0.172 | −0.001 | 0.000 | 0.034 | 0.017 |
| +xz | 0.001 | 0.002 | 0.007 | 0.000 | 0.185 | 0.001 | 0.036 | 0.021 |
| −xz | 0.003 | −0.002 | 0.004 | 0.000 | −0.185 | −0.001 | 0.036 | 0.021 |
| +xy | −0.005 | −0.002 | 0.000 | 0.000 | 0.001 | 0.436 | 0.085 | 0.005 |
| −xy | −0.001 | −0.004 | −0.002 | 0.000 | −0.002 | −0.437 | 0.085 | 0.005 |

Each column of the stiffness is the difference between two such stresses over 0.012. So C₁₁ = (1.535 − (−1.584))/0.012 = 259.9 GPa. Making the matrix symmetric and giving it the relaxed structure's symmetry changes no entry by more than 0.1 GPa.

| C (GPa) | xx | yy | zz | yz | xz | xy |
| --- | --- | --- | --- | --- | --- | --- |
| xx | 259.9 | 105.9 | 128.3 | 0.5 | −0.2 | −0.3 |
| yy | 105.9 | 256.3 | 122.7 | −0.5 | 0.3 | 0.2 |
| zz | 128.3 | 122.7 | 393.0 | 2.3 | 0.3 | 0.2 |
| yz | 0.5 | −0.5 | 2.3 | 28.9 | 0.0 | 0.0 |
| xz | −0.2 | 0.3 | 0.3 | 0.0 | 30.8 | 0.2 |
| xy | −0.3 | 0.2 | 0.2 | 0.0 | 0.2 | 72.7 |

Its least eigenvalue is 28.9 GPa, so it resists every strain. Its inverse is the compliance S, and one over the sum of S's upper left nine entries is the static bulk modulus under even pressure, 172.1 GPa.

#### Grüneisen parameters

The force constants were calculated again in each of the twelve strained cells. A mode with eigenvector e and angular frequency ω then has γᵢ = −⟨e|∂D/∂εᵢ|e⟩/(2ω²) = −∂ln ω/∂εᵢ, where D is the dynamical matrix, and its volume parameter is the mean of γ along x, y and z. The optical modes at Γ are these. Modes within 0.005 THz share their mean. No separate long-range electric term is added to the phonons, so the splitting of longitudinal from transverse optical modes is missing at Γ and rough near it.

| Mode | THz | Mostly | γ xx | γ yy | γ zz | γ volume |
| --- | --- | --- | --- | --- | --- | --- |
| 4 | 0.58 | Ni 44% | −2.62 | −2.32 | −9.59 | −4.84 |
| 5 | 0.60 | Ni 42% | −3.37 | −2.43 | −8.72 | −4.84 |
| 6 | 0.80 | Fe 42% | −2.56 | −1.51 | −6.83 | −3.63 |
| 7 | 0.83 | Fe 42% | −2.02 | −1.29 | −5.46 | −2.92 |
| 8 | 1.15 | Fe 44% | −2.68 | −2.38 | −9.03 | −4.70 |
| 9 | 1.23 | Fe 43% | −1.84 | −1.78 | −5.21 | −2.94 |
| 10 | 2.04 | Cu 41% | 2.53 | 0.02 | 1.89 | 1.48 |
| 11 | 2.08 | Cu 42% | 0.12 | 2.07 | 1.87 | 1.35 |
| 12 | 2.26 | Fe 44% | 1.83 | −0.24 | 0.76 | 0.78 |
| 13 | 2.30 | Fe 39% | −0.17 | 1.89 | 0.82 | 0.85 |
| 14 | 2.38 | Cu 53% | 0.66 | 0.45 | 0.94 | 0.68 |
| 15 | 2.48 | Cu 52% | −0.16 | −0.05 | 0.73 | 0.17 |
| 16 | 2.62 | Cu 41% | 0.54 | 0.69 | 1.16 | 0.80 |
| 17 | 2.65 | Cu 82% | 0.55 | 2.31 | −0.93 | 0.65 |
| 18 | 2.75 | Cu 89% | 0.39 | 2.42 | −0.98 | 0.61 |
| 19 | 2.88 | Cu 97% | 0.56 | 2.68 | −0.96 | 0.76 |
| 20 | 2.91 | Cu 84% | 0.42 | 0.39 | −0.30 | 0.17 |
| 21 | 2.94 | Cu 88% | 0.40 | 0.58 | −0.50 | 0.16 |
| 22 | 2.97 | Cu 91% | −0.05 | 0.70 | −0.59 | 0.02 |
| 23 | 3.02 | Cu 81% | −0.47 | 0.16 | −0.42 | −0.24 |
| 24 | 3.14 | Cu 79% | −0.26 | 0.05 | 0.22 | 0.00 |
| 25 | 3.35 | Cu 63% | 0.41 | −0.24 | 0.32 | 0.16 |
| 26 | 3.49 | Cu 56% | −0.23 | 0.33 | 0.32 | 0.14 |
| 27 | 3.55 | Cu 53% | 0.99 | −0.09 | 0.68 | 0.53 |
| 28 | 3.59 | Cu 57% | −0.16 | 0.48 | 0.15 | 0.16 |
| 29 | 3.75 | Cu 47% | 1.13 | −0.18 | 0.70 | 0.55 |
| 30 | 3.87 | Cu 53% | −0.12 | 0.15 | −0.10 | −0.02 |
| 31 | 3.97 | Fe 47% | 3.52 | 0.04 | 2.22 | 1.93 |
| 32 | 4.05 | Fe 51% | 3.39 | −0.07 | 1.92 | 1.75 |
| 33 | 4.23 | Fe 56% | 0.51 | 1.14 | 0.75 | 0.80 |
| 34 | 4.30 | Fe 43% | 0.34 | 2.12 | 1.96 | 1.48 |
| 35 | 4.32 | Ni 38% | 0.39 | 2.27 | 1.96 | 1.54 |
| 36 | 4.39 | Fe 43% | 0.60 | 1.50 | 1.19 | 1.10 |
| 37 | 4.62 | Ni 48% | 1.34 | 0.71 | 0.76 | 0.94 |
| 38 | 4.68 | Ni 49% | 1.62 | 0.46 | 0.65 | 0.91 |
| 39 | 4.71 | Ni 52% | 1.16 | 1.03 | 1.25 | 1.15 |
| 40 | 4.83 | Ni 54% | 1.34 | 0.79 | 1.16 | 1.10 |
| 41 | 4.91 | Ni 68% | 1.44 | 0.75 | 1.10 | 1.10 |
| 42 | 5.00 | Fe 38% | 0.84 | 1.30 | 0.73 | 0.96 |
| 43 | 5.03 | Ni 40% | 1.14 | 0.98 | 1.14 | 1.09 |
| 44 | 5.07 | Ni 37% | 1.13 | 1.04 | 1.53 | 1.23 |
| 45 | 5.18 | Cu 37% | 0.76 | 1.82 | 0.62 | 1.07 |
| 46 | 5.27 | Fe 64% | 0.82 | 0.88 | 0.68 | 0.80 |
| 47 | 5.28 | Fe 55% | 0.85 | 0.84 | 0.72 | 0.80 |
| 48 | 5.34 | Fe 80% | 0.29 | 0.76 | 0.12 | 0.39 |
| 49 | 5.36 | Cu 57% | 0.71 | 2.15 | 0.69 | 1.18 |
| 50 | 5.46 | Ni 90% | 0.98 | 0.86 | 1.43 | 1.09 |
| 51 | 5.46 | Ni 89% | 0.98 | 0.86 | 1.43 | 1.09 |
| 52 | 5.66 | Ni 58% | 0.51 | 2.26 | 1.20 | 1.32 |
| 53 | 5.69 | Ni 50% | 0.58 | 2.37 | 1.16 | 1.37 |
| 54 | 5.91 | Cu 42% | 0.31 | 2.48 | 1.34 | 1.38 |
| 55 | 5.95 | Cu 44% | 0.11 | 2.36 | 1.14 | 1.20 |
| 56 | 6.39 | Ni 57% | 1.10 | 1.12 | 1.53 | 1.25 |
| 57 | 6.47 | Ni 54% | 0.96 | 1.16 | 1.44 | 1.19 |
| 58 | 6.93 | Ni 29% | 1.25 | 1.14 | 1.55 | 1.31 |
| 59 | 7.00 | Fe 36% | 1.17 | 1.16 | 1.64 | 1.32 |
| 60 | 7.83 | Ni 74% | 1.07 | 2.66 | 2.06 | 1.93 |
| 61 | 7.85 | Ni 73% | 1.00 | 2.68 | 2.04 | 1.91 |
| 62 | 8.42 | Ni 39% | 1.24 | 1.27 | 1.44 | 1.32 |
| 63 | 8.66 | Cu 36% | 1.65 | 1.23 | 1.86 | 1.58 |
| 64 | 8.81 | O 76% | 3.75 | 1.79 | 3.79 | 3.11 |
| 65 | 8.85 | O 97% | 4.80 | 0.92 | 4.24 | 3.32 |
| 66 | 8.89 | O 89% | 4.64 | 1.65 | 3.80 | 3.36 |
| 67 | 8.89 | O 88% | 4.64 | 1.65 | 3.80 | 3.36 |
| 68 | 9.19 | O 65% | 0.77 | 3.66 | 3.13 | 2.52 |
| 69 | 9.23 | O 81% | 0.67 | 3.92 | 3.41 | 2.67 |
| 70 | 9.31 | O 42% | 1.08 | 2.71 | 2.44 | 2.08 |
| 71 | 9.38 | O 42% | 1.01 | 3.18 | 2.78 | 2.33 |
| 72 | 9.49 | Fe 30% | 1.32 | 1.84 | 1.82 | 1.66 |
| 73 | 9.65 | O 57% | 1.18 | 3.57 | 2.83 | 2.53 |
| 74 | 9.68 | Fe 34% | 1.26 | 1.34 | 1.21 | 1.27 |
| 75 | 9.72 | O 43% | 1.37 | 2.68 | 2.32 | 2.12 |
| 76 | 9.79 | O 54% | 2.14 | 1.23 | 1.63 | 1.66 |
| 77 | 10.06 | Fe 45% | 1.28 | 1.19 | 1.11 | 1.20 |
| 78 | 10.10 | Ni 43% | 1.05 | 0.99 | 1.51 | 1.19 |
| 79 | 10.19 | Ni 51% | 1.07 | 0.91 | 1.55 | 1.18 |
| 80 | 10.25 | O 68% | 0.98 | 2.72 | 2.04 | 1.91 |
| 81 | 10.32 | O 86% | 3.60 | 0.99 | 2.75 | 2.45 |
| 82 | 10.33 | O 83% | 3.53 | 1.04 | 2.72 | 2.43 |
| 83 | 10.37 | O 68% | 1.23 | 2.62 | 2.13 | 1.99 |
| 84 | 10.38 | O 69% | 2.69 | 1.13 | 2.13 | 1.99 |
| 85 | 10.64 | O 98% | 1.59 | 1.41 | 1.00 | 1.34 |
| 86 | 10.80 | O 83% | 1.37 | 1.49 | 1.27 | 1.38 |
| 87 | 10.95 | O 78% | 1.41 | 0.95 | 1.66 | 1.34 |
| 88 | 10.98 | O 94% | 0.74 | 1.64 | 1.85 | 1.41 |
| 89 | 11.01 | O 90% | 0.88 | 1.78 | 2.00 | 1.55 |
| 90 | 11.04 | O 93% | 0.70 | 1.64 | 1.94 | 1.42 |
| 91 | 11.06 | O 99% | 1.33 | 0.51 | 1.73 | 1.19 |
| 92 | 11.10 | O 90% | 0.77 | 1.80 | 2.08 | 1.55 |
| 93 | 11.16 | O 90% | 3.07 | 1.30 | 2.71 | 2.36 |
| 94 | 11.18 | O 90% | 3.08 | 1.28 | 2.70 | 2.35 |
| 95 | 11.22 | Fe 75% | 0.89 | 1.79 | 1.33 | 1.34 |
| 96 | 11.51 | Fe 57% | 0.97 | 1.23 | 1.28 | 1.16 |
| 97 | 11.95 | O 91% | 2.54 | 1.31 | 2.48 | 2.11 |
| 98 | 12.02 | O 92% | 2.95 | 1.17 | 2.54 | 2.22 |
| 99 | 12.43 | O 82% | 1.54 | 1.26 | 1.29 | 1.36 |
| 100 | 12.47 | O 87% | 1.61 | 1.33 | 1.94 | 1.63 |
| 101 | 12.58 | O 85% | 1.39 | 1.17 | 1.67 | 1.41 |
| 102 | 12.98 | O 82% | 1.25 | 1.28 | 1.88 | 1.47 |
| 103 | 13.00 | O 82% | 1.26 | 1.28 | 1.90 | 1.48 |
| 104 | 13.01 | O 82% | 1.22 | 1.29 | 1.87 | 1.46 |
| 105 | 13.07 | O 81% | 1.22 | 1.54 | 2.08 | 1.61 |
| 106 | 13.19 | O 83% | 1.43 | 1.15 | 1.31 | 1.30 |
| 107 | 13.21 | O 87% | 1.05 | 2.01 | 1.82 | 1.62 |
| 108 | 13.27 | O 82% | 1.20 | 1.31 | 1.76 | 1.42 |
| 109 | 13.28 | O 83% | 1.25 | 1.42 | 1.64 | 1.43 |
| 110 | 13.43 | O 89% | 1.27 | 1.67 | 0.98 | 1.31 |
| 111 | 13.49 | O 90% | 0.71 | 2.15 | 1.50 | 1.45 |
| 112 | 13.49 | O 92% | 0.71 | 2.15 | 1.50 | 1.45 |
| 113 | 13.54 | O 93% | 1.02 | 2.17 | 0.99 | 1.39 |
| 114 | 13.77 | O 87% | 1.20 | 1.56 | 1.82 | 1.53 |
| 115 | 13.80 | O 87% | 1.18 | 1.58 | 1.79 | 1.51 |
| 116 | 13.81 | O 84% | 1.44 | 1.53 | 2.03 | 1.66 |
| 117 | 13.83 | O 86% | 1.24 | 1.56 | 1.85 | 1.55 |
| 118 | 13.93 | O 83% | 1.62 | 1.45 | 1.97 | 1.68 |
| 119 | 14.71 | O 96% | 1.35 | 1.67 | 1.37 | 1.46 |
| 120 | 14.74 | O 96% | 1.35 | 1.66 | 1.37 | 1.46 |
| 121 | 15.17 | O 96% | 0.67 | 1.86 | 1.34 | 1.29 |
| 122 | 15.39 | O 97% | 0.68 | 1.86 | 1.28 | 1.27 |
| 123 | 16.59 | O 95% | 1.05 | 1.07 | 1.21 | 1.11 |
| 124 | 16.66 | O 94% | 1.12 | 1.10 | 1.29 | 1.17 |
| 125 | 16.71 | O 93% | 1.13 | 1.22 | 1.20 | 1.18 |
| 126 | 16.76 | O 92% | 1.16 | 1.21 | 1.21 | 1.19 |
| 127 | 16.87 | O 96% | 1.03 | 1.09 | 1.25 | 1.12 |
| 128 | 16.90 | O 96% | 1.02 | 1.05 | 1.24 | 1.10 |
| 129 | 17.50 | O 97% | 1.36 | 1.04 | 2.73 | 1.71 |
| 130 | 18.54 | O 98% | 1.23 | 0.89 | 2.49 | 1.54 |
| 131 | 18.55 | O 93% | 1.28 | 0.96 | 2.79 | 1.68 |
| 132 | 18.67 | O 88% | 1.26 | 0.94 | 2.24 | 1.48 |
| 133 | 18.71 | O 96% | 1.25 | 0.97 | 2.69 | 1.64 |
| 134 | 18.77 | O 88% | 1.27 | 1.06 | 2.98 | 1.77 |
| 135 | 19.61 | O 87% | 1.18 | 1.15 | 2.51 | 1.61 |
| 136 | 19.87 | O 83% | 1.19 | 1.00 | 2.89 | 1.69 |
| 137 | 19.94 | O 84% | 1.12 | 1.03 | 2.25 | 1.47 |
| 138 | 20.01 | O 84% | 1.19 | 1.00 | 2.91 | 1.70 |
| 139 | 20.27 | O 84% | 1.15 | 1.02 | 2.86 | 1.68 |
| 140 | 20.71 | O 94% | 1.06 | 1.00 | 2.06 | 1.37 |
| 141 | 20.74 | O 93% | 1.06 | 1.01 | 2.07 | 1.38 |
| 142 | 20.82 | O 89% | 1.07 | 1.05 | 2.24 | 1.45 |
| 143 | 21.65 | O 88% | 1.10 | 1.02 | 2.46 | 1.53 |
| 144 | 22.21 | O 89% | 1.07 | 1.05 | 2.46 | 1.53 |

Over the whole mesh, with the branches numbered by frequency at each wave vector:

| Branch | Range (THz) | Mean γ | Its standard deviation | Heat capacity at 300 K (k) | Mostly |
| --- | --- | --- | --- | --- | --- |
| 1 | 0.50 to 2.64 | −0.25 | 0.43 | 0.989 | Cu 66% |
| 2 | 0.53 to 2.66 | 0.04 | 0.41 | 0.988 | Cu 70% |
| 3 | 0.69 to 2.69 | 0.01 | 0.42 | 0.988 | Cu 69% |
| 4 | 0.89 to 2.71 | 0.02 | 0.30 | 0.987 | Cu 71% |
| 5 | 0.94 to 2.87 | 0.12 | 0.33 | 0.986 | Cu 75% |
| 6 | 1.03 to 2.88 | −0.09 | 0.50 | 0.986 | Cu 75% |
| 7 | 1.19 to 2.90 | 0.02 | 0.32 | 0.985 | Cu 78% |
| 8 | 1.27 to 2.95 | −0.04 | 0.50 | 0.985 | Cu 82% |
| 9 | 1.44 to 2.96 | 0.02 | 0.32 | 0.984 | Cu 82% |
| 10 | 1.85 to 3.01 | 0.11 | 0.26 | 0.984 | Cu 83% |
| 11 | 2.12 to 3.02 | 0.14 | 0.28 | 0.983 | Cu 85% |
| 12 | 2.18 to 3.04 | 0.11 | 0.21 | 0.983 | Cu 86% |
| 13 | 2.28 to 3.05 | 0.09 | 0.21 | 0.982 | Cu 84% |
| 14 | 2.35 to 3.09 | 0.05 | 0.21 | 0.982 | Cu 86% |
| 15 | 2.50 to 3.89 | 0.18 | 0.34 | 0.979 | Cu 82% |
| 16 | 2.64 to 4.15 | 0.32 | 0.30 | 0.977 | Cu 60% |
| 17 | 2.75 to 4.23 | 0.37 | 0.26 | 0.975 | Cu 53% |
| 18 | 2.88 to 4.29 | 0.39 | 0.25 | 0.972 | Cu 43% |
| 19 | 2.91 to 4.33 | 0.38 | 0.31 | 0.970 | Cu 39% |
| 20 | 2.93 to 4.59 | 0.62 | 0.41 | 0.968 | Cu 35% |
| 21 | 2.96 to 4.61 | 0.61 | 0.35 | 0.967 | Fe 37% |
| 22 | 3.02 to 4.65 | 0.64 | 0.32 | 0.966 | Fe 39% |
| 23 | 3.11 to 4.74 | 0.61 | 0.30 | 0.964 | Fe 41% |
| 24 | 3.20 to 4.87 | 0.69 | 0.27 | 0.963 | Fe 39% |
| 25 | 3.35 to 4.93 | 0.67 | 0.27 | 0.961 | Fe 41% |
| 26 | 3.43 to 4.98 | 0.66 | 0.28 | 0.960 | Fe 38% |
| 27 | 3.58 to 5.08 | 0.71 | 0.26 | 0.958 | Fe 41% |
| 28 | 3.68 to 5.12 | 0.72 | 0.29 | 0.957 | Fe 39% |
| 29 | 3.78 to 5.17 | 0.81 | 0.31 | 0.955 | Fe 33% |
| 30 | 3.87 to 5.26 | 0.96 | 0.35 | 0.953 | Ni 38% |
| 31 | 4.00 to 5.29 | 1.00 | 0.36 | 0.952 | Ni 40% |
| 32 | 4.09 to 5.37 | 1.02 | 0.31 | 0.951 | Ni 42% |
| 33 | 4.16 to 5.53 | 0.94 | 0.22 | 0.950 | Ni 42% |
| 34 | 4.19 to 5.56 | 0.96 | 0.21 | 0.949 | Ni 41% |
| 35 | 4.31 to 5.63 | 0.95 | 0.18 | 0.948 | Ni 43% |
| 36 | 4.36 to 5.67 | 1.03 | 0.22 | 0.946 | Ni 45% |
| 37 | 4.42 to 5.76 | 1.00 | 0.21 | 0.945 | Ni 45% |
| 38 | 4.66 to 5.79 | 0.97 | 0.12 | 0.944 | Ni 43% |
| 39 | 4.70 to 5.98 | 0.94 | 0.14 | 0.942 | Ni 45% |
| 40 | 4.76 to 6.02 | 0.95 | 0.15 | 0.941 | Ni 45% |
| 41 | 4.83 to 6.16 | 0.96 | 0.13 | 0.939 | Ni 49% |
| 42 | 4.91 to 6.17 | 0.99 | 0.17 | 0.937 | Ni 49% |
| 43 | 4.97 to 6.24 | 1.05 | 0.18 | 0.935 | Ni 56% |
| 44 | 5.06 to 6.30 | 1.02 | 0.18 | 0.934 | Ni 54% |
| 45 | 5.13 to 6.60 | 1.02 | 0.18 | 0.931 | Ni 51% |
| 46 | 5.15 to 6.61 | 1.05 | 0.17 | 0.929 | Ni 52% |
| 47 | 5.19 to 6.67 | 1.04 | 0.21 | 0.927 | Ni 49% |
| 48 | 5.27 to 6.77 | 1.04 | 0.18 | 0.925 | Ni 52% |
| 49 | 5.29 to 6.81 | 1.11 | 0.16 | 0.922 | Ni 49% |
| 50 | 5.31 to 6.88 | 1.11 | 0.13 | 0.920 | Ni 47% |
| 51 | 5.48 to 7.31 | 1.13 | 0.16 | 0.917 | Ni 44% |
| 52 | 5.57 to 7.32 | 1.14 | 0.16 | 0.914 | Ni 42% |
| 53 | 5.68 to 7.39 | 1.14 | 0.17 | 0.911 | Ni 42% |
| 54 | 5.92 to 7.50 | 1.19 | 0.17 | 0.907 | Ni 42% |
| 55 | 5.99 to 7.66 | 1.16 | 0.17 | 0.904 | Ni 41% |
| 56 | 6.34 to 7.70 | 1.20 | 0.17 | 0.900 | Ni 44% |
| 57 | 6.48 to 7.90 | 1.31 | 0.24 | 0.892 | Ni 53% |
| 58 | 6.53 to 7.96 | 1.27 | 0.21 | 0.890 | Ni 53% |
| 59 | 7.24 to 8.09 | 1.34 | 0.18 | 0.884 | Ni 57% |
| 60 | 7.44 to 8.16 | 1.40 | 0.25 | 0.880 | Ni 67% |
| 61 | 7.51 to 9.13 | 1.44 | 0.22 | 0.871 | Ni 56% |
| 62 | 7.72 to 9.30 | 1.30 | 0.19 | 0.866 | Ni 43% |
| 63 | 7.83 to 9.38 | 1.45 | 0.23 | 0.858 | Ni 37% |
| 64 | 7.94 to 9.42 | 1.61 | 0.39 | 0.852 | Ni 37% |
| 65 | 8.24 to 9.64 | 1.77 | 0.55 | 0.847 | Fe 33% |
| 66 | 8.36 to 9.82 | 1.75 | 0.49 | 0.843 | Fe 35% |
| 67 | 8.58 to 9.85 | 1.78 | 0.56 | 0.840 | O 33% |
| 68 | 8.66 to 9.90 | 1.76 | 0.45 | 0.837 | Fe 32% |
| 69 | 8.73 to 10.05 | 1.61 | 0.42 | 0.834 | Fe 37% |
| 70 | 8.78 to 10.21 | 1.71 | 0.52 | 0.831 | Fe 35% |
| 71 | 8.88 to 10.24 | 1.92 | 0.56 | 0.826 | O 49% |
| 72 | 8.99 to 10.32 | 1.90 | 0.55 | 0.823 | O 47% |
| 73 | 9.01 to 10.46 | 1.92 | 0.62 | 0.819 | O 51% |
| 74 | 9.08 to 10.50 | 2.05 | 0.65 | 0.815 | O 58% |
| 75 | 9.09 to 10.71 | 2.03 | 0.59 | 0.811 | O 65% |
| 76 | 9.12 to 10.79 | 1.94 | 0.62 | 0.807 | O 61% |
| 77 | 9.92 to 10.84 | 1.95 | 0.49 | 0.797 | O 76% |
| 78 | 10.03 to 10.88 | 1.92 | 0.48 | 0.795 | O 76% |
| 79 | 10.11 to 10.95 | 1.95 | 0.42 | 0.792 | O 79% |
| 80 | 10.31 to 10.98 | 1.99 | 0.39 | 0.790 | O 80% |
| 81 | 10.37 to 11.34 | 1.95 | 0.37 | 0.786 | O 81% |
| 82 | 10.41 to 11.39 | 1.93 | 0.41 | 0.784 | O 81% |
| 83 | 10.43 to 11.43 | 1.90 | 0.29 | 0.779 | O 86% |
| 84 | 10.53 to 11.46 | 1.87 | 0.31 | 0.777 | O 85% |
| 85 | 10.67 to 11.57 | 1.89 | 0.33 | 0.772 | O 89% |
| 86 | 10.74 to 11.65 | 1.91 | 0.34 | 0.770 | O 88% |
| 87 | 10.87 to 11.73 | 1.89 | 0.39 | 0.766 | O 91% |
| 88 | 10.90 to 11.89 | 1.89 | 0.38 | 0.764 | O 90% |
| 89 | 11.03 to 12.00 | 1.75 | 0.34 | 0.755 | O 90% |
| 90 | 11.06 to 12.03 | 1.84 | 0.34 | 0.753 | O 91% |
| 91 | 11.10 to 12.09 | 1.88 | 0.29 | 0.750 | O 90% |
| 92 | 11.12 to 12.12 | 1.86 | 0.28 | 0.748 | O 91% |
| 93 | 11.17 to 12.44 | 1.64 | 0.26 | 0.744 | O 88% |
| 94 | 11.19 to 12.50 | 1.76 | 0.25 | 0.742 | O 89% |
| 95 | 11.22 to 12.56 | 1.72 | 0.30 | 0.738 | O 89% |
| 96 | 11.49 to 12.73 | 1.78 | 0.25 | 0.734 | O 89% |
| 97 | 11.93 to 12.83 | 1.84 | 0.21 | 0.730 | O 91% |
| 98 | 11.98 to 13.15 | 1.85 | 0.24 | 0.727 | O 92% |
| 99 | 12.14 to 13.26 | 1.66 | 0.18 | 0.721 | O 91% |
| 100 | 12.19 to 13.30 | 1.63 | 0.16 | 0.719 | O 92% |
| 101 | 12.33 to 13.33 | 1.61 | 0.14 | 0.715 | O 91% |
| 102 | 12.40 to 13.36 | 1.59 | 0.18 | 0.711 | O 92% |
| 103 | 12.46 to 13.41 | 1.50 | 0.10 | 0.706 | O 90% |
| 104 | 12.51 to 13.57 | 1.50 | 0.08 | 0.701 | O 90% |
| 105 | 12.80 to 13.71 | 1.49 | 0.07 | 0.697 | O 88% |
| 106 | 13.06 to 13.89 | 1.48 | 0.05 | 0.691 | O 86% |
| 107 | 13.10 to 13.91 | 1.50 | 0.04 | 0.689 | O 86% |
| 108 | 13.11 to 13.93 | 1.51 | 0.04 | 0.688 | O 86% |
| 109 | 13.16 to 14.34 | 1.36 | 0.08 | 0.677 | O 89% |
| 110 | 13.24 to 14.69 | 1.41 | 0.04 | 0.669 | O 90% |
| 111 | 13.36 to 14.73 | 1.38 | 0.06 | 0.663 | O 89% |
| 112 | 13.48 to 14.93 | 1.38 | 0.07 | 0.657 | O 89% |
| 113 | 13.51 to 15.11 | 1.32 | 0.09 | 0.649 | O 88% |
| 114 | 13.77 to 15.21 | 1.35 | 0.07 | 0.645 | O 89% |
| 115 | 13.82 to 15.31 | 1.31 | 0.08 | 0.638 | O 91% |
| 116 | 13.84 to 15.42 | 1.32 | 0.07 | 0.635 | O 91% |
| 117 | 14.05 to 15.50 | 1.25 | 0.10 | 0.627 | O 90% |
| 118 | 14.22 to 15.59 | 1.22 | 0.11 | 0.620 | O 91% |
| 119 | 14.70 to 15.72 | 1.20 | 0.09 | 0.615 | O 91% |
| 120 | 14.73 to 15.81 | 1.19 | 0.06 | 0.612 | O 91% |
| 121 | 15.20 to 15.88 | 1.17 | 0.05 | 0.608 | O 91% |
| 122 | 15.40 to 16.05 | 1.16 | 0.04 | 0.602 | O 91% |
| 123 | 15.72 to 16.59 | 1.17 | 0.05 | 0.592 | O 92% |
| 124 | 15.80 to 16.65 | 1.17 | 0.04 | 0.590 | O 91% |
| 125 | 15.92 to 16.89 | 1.17 | 0.04 | 0.581 | O 92% |
| 126 | 16.43 to 17.12 | 1.13 | 0.04 | 0.564 | O 92% |
| 127 | 16.52 to 17.21 | 1.14 | 0.04 | 0.560 | O 91% |
| 128 | 16.54 to 17.28 | 1.13 | 0.04 | 0.559 | O 90% |
| 129 | 17.42 to 17.83 | 1.67 | 0.05 | 0.536 | O 95% |
| 130 | 17.83 to 18.53 | 1.63 | 0.06 | 0.518 | O 94% |
| 131 | 18.33 to 18.58 | 1.59 | 0.04 | 0.508 | O 96% |
| 132 | 18.37 to 18.71 | 1.63 | 0.11 | 0.504 | O 93% |
| 133 | 18.42 to 19.00 | 1.64 | 0.09 | 0.500 | O 94% |
| 134 | 18.46 to 19.22 | 1.66 | 0.09 | 0.495 | O 93% |
| 135 | 18.66 to 19.60 | 1.61 | 0.09 | 0.488 | O 93% |
| 136 | 18.91 to 19.86 | 1.62 | 0.10 | 0.477 | O 91% |
| 137 | 19.18 to 19.89 | 1.69 | 0.15 | 0.469 | O 88% |
| 138 | 19.34 to 20.21 | 1.65 | 0.10 | 0.464 | O 90% |
| 139 | 19.79 to 20.39 | 1.66 | 0.10 | 0.455 | O 86% |
| 140 | 19.83 to 20.67 | 1.60 | 0.09 | 0.450 | O 86% |
| 141 | 19.95 to 20.71 | 1.63 | 0.10 | 0.445 | O 86% |
| 142 | 19.98 to 20.99 | 1.63 | 0.07 | 0.439 | O 86% |
| 143 | 20.20 to 21.63 | 1.62 | 0.06 | 0.426 | O 87% |
| 144 | 20.33 to 22.20 | 1.58 | 0.05 | 0.414 | O 87% |

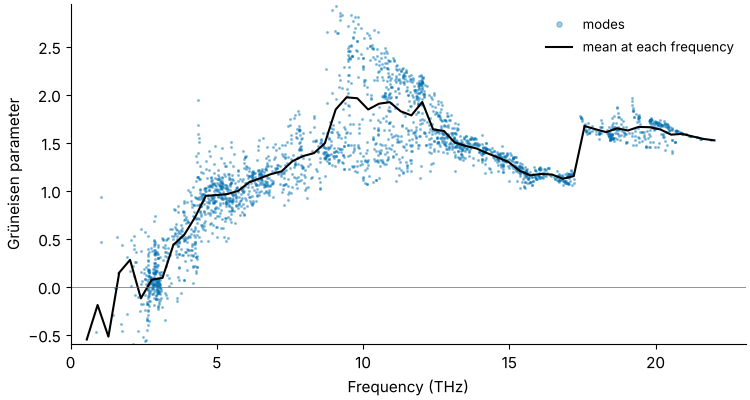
The volume Grüneisen parameters of 2,500 modes of S252 picked at random from the mesh, of which 16 lie outside the plot. A positive one softens as the crystal swells. Modes with a negative one hold 6.1% of the heat capacity at 300 K.

#### Expansion to first order

Warming at a fixed cell builds up a thermal pressure, positive in compression, whose slope with temperature is Σ c·γᵢ/V over the modes, where c is a mode's heat capacity. Letting the cell yield turns that into α = S·Σ c·γ/V. At 300 K, Cv = 2.3784 k per atom and V = 10.423 Å³ per atom, so Cv/V = 3.1505 MPa/K.

| Direction | γ, weighted by heat capacity | Thermal pressure's slope (MPa/K) | α (10⁻⁶/K) |
| --- | --- | --- | --- |
| xx | 1.153 | 3.634 | 8.43 |
| yy | 1.167 | 3.677 | 9.07 |
| zz | 1.165 | 3.671 | 3.75 |
| yz | 0.017 | 0.053 | 1.51 |
| xz | 0.004 | 0.011 | 0.29 |
| xy | 0.003 | 0.010 | 0.14 |

The first three add up to a volume coefficient of 21.2×10⁻⁶/K, and the shears are engineering strains. The tensor's principal values are 3.6, 8.4, 9.2×10⁻⁶/K. Zero-point motion alone swells the static cell by 0.76% in volume. The heat capacity at constant pressure adds T·V·α·C·α, which is 0.0176 k per atom at 300 K.

| T (K) | γ = αBV/Cv | α along a (10⁻⁶/K) | along b | along c | α volume | Volume over the static one (%) | Cp (J/(K mol of atoms)) |
| --- | --- | --- | --- | --- | --- | --- | --- |
| 30 | 0.276 | 0.29 | 0.28 | −0.33 | 0.25 | 0.756 | 0.976 |
| 40 | 0.390 | 0.60 | 0.64 | −0.54 | 0.71 | 0.756 | 1.977 |
| 50 | 0.490 | 0.95 | 1.08 | −0.66 | 1.40 | 0.757 | 3.081 |
| 75 | 0.689 | 1.95 | 2.31 | −0.59 | 3.71 | 0.763 | 5.819 |
| 100 | 0.838 | 3.06 | 3.57 | −0.20 | 6.48 | 0.776 | 8.359 |
| 125 | 0.942 | 4.16 | 4.74 | 0.34 | 9.29 | 0.796 | 10.667 |
| 150 | 1.014 | 5.14 | 5.76 | 0.94 | 11.90 | 0.822 | 12.709 |
| 200 | 1.096 | 6.69 | 7.32 | 2.07 | 16.14 | 0.893 | 15.968 |
| 250 | 1.138 | 7.73 | 8.37 | 2.99 | 19.15 | 0.982 | 18.286 |
| 300 | 1.161 | 8.43 | 9.07 | 3.68 | 21.25 | 1.083 | 19.921 |
| 350 | 1.175 | 8.92 | 9.55 | 4.20 | 22.73 | 1.193 | 21.094 |
| 400 | 1.184 | 9.26 | 9.89 | 4.58 | 23.80 | 1.310 | 21.954 |
| 450 | 1.191 | 9.51 | 10.13 | 4.87 | 24.59 | 1.431 | 22.602 |
| 500 | 1.195 | 9.70 | 10.32 | 5.10 | 25.18 | 1.555 | 23.103 |
| 600 | 1.201 | 9.95 | 10.56 | 5.41 | 25.99 | 1.811 | 23.819 |
| 700 | 1.205 | 10.11 | 10.72 | 5.61 | 26.51 | 2.074 | 24.307 |
| 800 | 1.207 | 10.22 | 10.82 | 5.74 | 26.85 | 2.341 | 24.662 |
| 900 | 1.209 | 10.29 | 10.90 | 5.84 | 27.10 | 2.611 | 24.938 |
| 1000 | 1.210 | 10.35 | 10.95 | 5.91 | 27.27 | 2.883 | 25.161 |

Under 30 K the mesh is too coarse for the few modes that count.

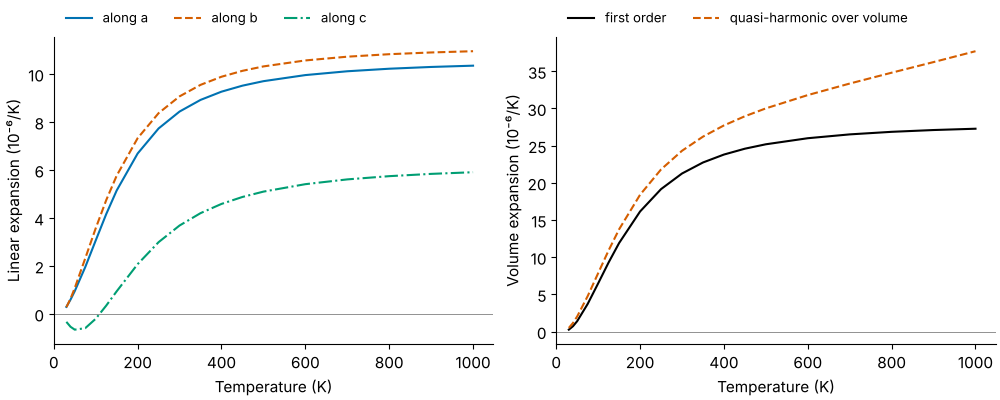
The coefficients of thermal expansion of S252, along the conventional cell's axes to first order (left) and of its volume (right). The quasi-harmonic curve ends where its least free energy leaves the volumes in the fit, or at 1,000 K.

#### The quasi-harmonic approximation over volume

At each of these volumes the cell's shape and the atoms were relaxed in the static potential, and the phonons were calculated again. Energies are in meV per atom, the static one being measured from the static minimum.

| Change (%) | Volume (Å³/atom) | Static energy | Static pressure (GPa) | Lowest mode (THz) | Mean (THz) | Phonons' free energy at 0 K | 300 K | 600 K | 900 K | In the fit |
| --- | --- | --- | --- | --- | --- | --- | --- | --- | --- | --- |
| −3.5 | 10.058 | 7.28 | 6.603 | 0.51 | 10.408 | 64.57 | 36.62 | −50.54 | −174.88 | yes |
| −2.0 | 10.214 | 2.31 | 3.623 | 0.50 | 10.194 | 63.24 | 34.78 | −53.58 | −179.23 | yes |
| −1.0 | 10.319 | 0.57 | 1.764 | 0.50 | 10.053 | 62.36 | 33.53 | −55.67 | −182.25 | yes |
| 0.0 | 10.423 | 0.00 | 0.000 | 0.50 | 9.916 | 61.51 | 32.32 | −57.69 | −185.15 | yes |
| 1.0 | 10.527 | 0.55 | −1.679 | 0.50 | 9.780 | 60.67 | 31.10 | −59.72 | −188.09 | yes |
| 2.0 | 10.631 | 2.17 | −3.274 | 0.49 | 9.644 | 59.83 | 29.84 | −61.86 | −191.18 | yes |
| 3.5 | 10.788 | 6.47 | −5.511 | 0.48 | 9.443 | 58.58 | 27.93 | −65.14 | −195.93 | yes |
| 5.0 | 10.944 | 12.86 | −7.574 | 0.47 | 9.246 | 57.36 | 25.99 | −68.49 | −200.80 | yes |
| 7.0 | 11.152 | 24.37 | −10.067 | 0.44 | 8.988 | 55.75 | 23.34 | −73.12 | −207.56 | yes |
| 9.5 | 11.413 | 43.02 | −12.787 | 0.41 | 8.679 | 53.84 | 20.00 | −79.04 | −216.21 | yes |

The static energy is fitted by a third-order Birch–Murnaghan curve, which gives the calculated pressures within 0.05 GPa, and the phonons' free energy by a parabola, which misses it at 300 K by at most 0.040 meV per atom. Their sum F is least at the equilibrium volume. There B = V·∂²F/∂V², α = (∂s/∂V)/B with s the entropy, and Cp = Cv + T·V·B·α².

| T (K) | Volume (Å³/atom) | B (GPa) | α volume (10⁻⁶/K) | The same to first order | Cp (J/(K mol of atoms)) |
| --- | --- | --- | --- | --- | --- |
| 0 | 10.5024 | 168.1 | 0.0 | 0.0 | 0.000 |
| 50 | 10.5027 | 168.0 | 2.0 | 1.4 | 3.111 |
| 75 | 10.5038 | 167.8 | 4.8 | 3.7 | 5.887 |
| 100 | 10.5054 | 167.3 | 7.8 | 6.5 | 8.463 |
| 125 | 10.5078 | 166.8 | 10.9 | 9.3 | 10.797 |
| 150 | 10.5112 | 166.3 | 13.7 | 11.9 | 12.855 |
| 200 | 10.5197 | 164.9 | 18.4 | 16.1 | 16.129 |
| 250 | 10.5302 | 163.5 | 21.8 | 19.2 | 18.450 |
| 300 | 10.5424 | 161.9 | 24.3 | 21.2 | 20.087 |
| 350 | 10.5556 | 160.4 | 26.2 | 22.7 | 21.263 |
| 400 | 10.5701 | 158.7 | 27.7 | 23.8 | 22.130 |
| 450 | 10.5850 | 157.1 | 29.0 | 24.6 | 22.787 |
| 500 | 10.6006 | 155.4 | 30.0 | 25.2 | 23.300 |
| 600 | 10.6335 | 152.1 | 31.8 | 26.0 | 24.052 |
| 700 | 10.6680 | 148.6 | 33.3 | 26.5 | 24.588 |
| 800 | 10.7046 | 145.1 | 34.8 | 26.9 | 25.007 |
| 900 | 10.7426 | 141.5 | 36.2 | 27.1 | 25.360 |
| 1000 | 10.7825 | 137.8 | 37.7 | 27.3 | 25.679 |

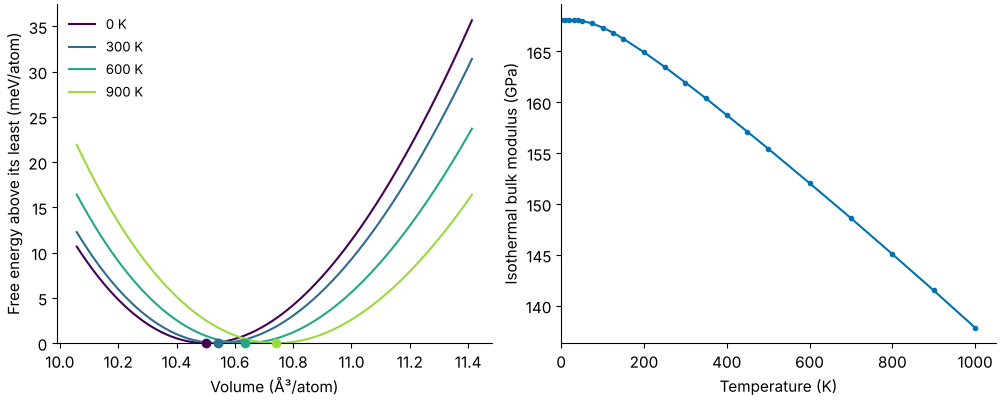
The fitted quasi-harmonic free energy of S252 against volume, each curve measured from its own lowest value, with a dot on each minimum that lies inside the range (left). The bulk modulus is the curvature at the minimum (right).

#### Error bars

The first-order calculation was repeated with a supercell of 1584 atoms, a mesh of 14×8×2 and strains of ±1.0%. Its lowest mode is 0.58 THz. At 300 K the two runs give the following.

| Run | α along a (10⁻⁶/K) | along b | along c | α volume | γ = αBV/Cv | Static B (GPa) | Cp (J/(K mol of atoms)) | Entropy (J/(K mol of atoms)) |
| --- | --- | --- | --- | --- | --- | --- | --- | --- |
| Main | 8.43 | 9.07 | 3.68 | 21.25 | 1.16 | 172.13 | 19.92 | 20.70 |
| Repeated | 8.54 | 9.24 | 3.65 | 21.48 | 1.17 | 172.13 | 19.92 | 20.70 |

The fit over volume was repeated without an outer volume.

| Fit | B (GPa) | α volume (10⁻⁶/K) |
| --- | --- | --- |
| All volumes | 161.95 | 24.31 |
| Without the smallest | 162.12 | 24.13 |
| Without the largest | 161.95 | 24.31 |

| Value | Source | Arithmetic | Change |
| --- | --- | --- | --- |
| Volume expansion, first order (10⁻⁶/K) | supercell, mesh and strain | 21.48 − 21.25 | 0.23 |
| Volume expansion, first order (10⁻⁶/K) | the two theories | 24.31 − 21.25 | 3.06 |
| Volume expansion, quasi-harmonic over volume (10⁻⁶/K) | the two theories | 21.25 − 24.31 | −3.06 |
| Volume expansion, quasi-harmonic over volume (10⁻⁶/K) | the fit's range | 24.13 − 24.31 | −0.18 |
| Grüneisen parameter, αBV/Cv | supercell, mesh and strain | 1.17 − 1.16 | 0.01 |
| Grüneisen parameter, αBV/Cv | the two theories | 3.06 × 0.0546, which is BV/Cv in 10⁶ K | 0.17 |
| Cp (J/(K mol of atoms)) | supercell, mesh and strain | 19.92 − 19.92 | 0.00 |
| Cp (J/(K mol of atoms)) | the expansion's bar | 2 × 3.07/21.25 × 0.15, which is Cp − Cv | 0.04 |
| Vibrational entropy (J/(K mol of atoms)) | supercell, mesh and strain | 20.70 − 20.70 | 0.00 |
| Static bulk modulus (GPa) | supercell, mesh and strain | 172.13 − 172.13 | 0.00 |
| Bulk modulus, quasi-harmonic over volume (GPa) | the fit's range | 162.12 − 161.95 | 0.17 |

A value's bar is the root of the sum of the squares of its changes, and at least one in the last place that is printed.

### The polymorph's values

| At 300 K | Value | Error bar | The bar covers |
| --- | --- | --- | --- |
| Volume expansion, first order (10⁻⁶/K) | 21.2 | ±3.1 | supercell, mesh and strain; the two theories |
| Volume expansion, quasi-harmonic over volume (10⁻⁶/K) | 24.3 | ±3.1 | the two theories; the fit's range |
| Grüneisen parameter, αBV/Cv | 1.16 | ±0.17 | supercell, mesh and strain; the two theories |
| Cp (J/(K mol of atoms)) | 19.92 | ±0.04 | supercell, mesh and strain; the expansion's bar |
| Vibrational entropy (J/(K mol of atoms)) | 20.70 | ±0.01 | supercell, mesh and strain |
| Static bulk modulus (GPa) | 172.1 | ±0.1 | supercell, mesh and strain |
| Bulk modulus, quasi-harmonic over volume (GPa) | 161.9 | ±0.2 | the fit's range |
| Cp (J/(g K)) | 0.529 | ±0.001 | supercell, mesh and strain; the expansion's bar |
| Debye temperature of the hot limit, from the mean square frequency (K) | 697 | not calculated | nothing |

The linear expansion of S252 at 300 K, to first order and in 10⁻⁶/K, is:

| Run | Along a | Along b | Along c | Least principal value | Middle | Greatest |
| --- | --- | --- | --- | --- | --- | --- |
| Main | 8.4 | 9.1 | 3.7 | 3.6 | 8.4 | 9.2 |
| Repeated with other settings | 8.5 | 9.2 | 3.6 | 3.6 | 8.5 | 9.3 |

No bar covers anharmonicity beyond the quasi-harmonic level or the functional's error. The potential has no spins, so magnetic order, its heat capacity and its coupling to the lattice are left out. No separate long-range electric term is added to the phonons, so the splitting of longitudinal from transverse optical modes is missing at Γ and rough near it. Values above room temperature assume that the phase survives. The electrons' heat capacity is left out.

## Thermal conductivity of the lattice of polymorph S252

The phonons here are calculated in the learned interatomic potential that was used for the structure search.

Phonons carry heat in two ways. Each mode travels as a particle until it is scattered, which gives κ = Σ c·v·v·τ/V from its heat capacity c, group velocity v and lifetime τ. Where branches lie closer together than their widths, heat also passes between them like a wave. That second part, the coherence, comes from the terms of the Green–Kubo formula that join two different branches at one wave vector, each weighted by a Lorentzian of their difference in frequency with the sum of their widths. It is negligible in simple crystals, but its share grows with temperature, and it can dominate in large or soft cells. Both need the modes' widths, and so the cubic part of the energy.

### Polymorph S252

The structure (48 atoms in the primitive cell) is at rest in the potential, and its harmonic constants come from a supercell of 3600 atoms.

#### How anharmonic it is

Six supercells were drawn at each temperature from the harmonic phonons' own distribution of displacements, with zero-point motion and without modes under 0.3 THz. The measure is the rms of the force that the harmonic constants miss, over the rms of the whole force. The test's supercell is smaller than the phonons', and has harmonic constants of its own. Perturbation theory is taken here to be rough where that passes 0.4.

| T (K) | All atoms | O | Fe | Ni | Cu |
| --- | --- | --- | --- | --- | --- |
| 100 | 0.193 | 0.180 | 0.225 | 0.228 | 0.178 |
| 300 | 0.235 | 0.229 | 0.248 | 0.248 | 0.224 |
| 600 | 0.333 | 0.324 | 0.355 | 0.339 | 0.325 |

#### Third-order force constants

Each atom of the primitive cell was moved by ±0.03 Å along each axis, together with each atom within 4.61 Å of it, in a supercell of 528 atoms. That took 60,408 supercells. From the force F on a third atom, Φ = −[F(+,+) − F(+,−) − F(−,+) + F(−,−)]/(4h²), where h is the step. The constants were kept for the 28,770 ordered sets of three atoms, the first in the primitive cell, that all lie within that range of one another. They should not depend on the order of the three, and averaging over the orders changed them by 0.56%. They should also sum to zero over any one atom, since moving the whole crystal costs nothing. The cut-off breaks that rule slightly, and restoring it changed them by 1.14%.

#### Widths

A mode decays into two others, or merges with one, at a rate given by the golden rule, and its width is that rate over 2π. The sum runs over a mesh of 150 wave vectors, of which 76 are distinct, with tetrahedra for the conservation of energy. Natural isotopes add a width that doesn't depend on temperature. Widths here are full widths in THz, and a lifetime is τ = 1/(2π × width). These are the optical modes at Γ. The rule fails for a mode that is wider than its frequency, and overstates the isotopes' width in a flat branch. No separate long-range electric term is added to the phonons, so the splitting of longitudinal from transverse optical modes is missing at Γ and rough near it.

| Mode | THz | Width at 100 K | 300 K | 600 K | From isotopes | Lifetime at 300 K (ps) |
| --- | --- | --- | --- | --- | --- | --- |
| 4 | 0.58 | 0.0001 | 0.0005 | 0.0011 | 0.0000 | 300 |
| 5 | 0.60 | 0.0002 | 0.0009 | 0.0021 | 0.0000 | 171 |
| 6 | 0.80 | 0.0004 | 0.0023 | 0.0051 | 0.0000 | 70.5 |
| 7 | 0.83 | 0.0006 | 0.0038 | 0.0087 | 0.0000 | 42.0 |
| 8 | 1.15 | 0.0005 | 0.0025 | 0.0055 | 0.0000 | 62.6 |
| 9 | 1.23 | 0.0012 | 0.0068 | 0.0154 | 0.0000 | 23.4 |
| 10 | 2.04 | 0.0051 | 0.0349 | 0.0786 | 0.0001 | 4.55 |
| 11 | 2.08 | 0.0044 | 0.0337 | 0.0767 | 0.0000 | 4.72 |
| 12 | 2.26 | 0.0064 | 0.0409 | 0.0915 | 0.0001 | 3.88 |
| 13 | 2.30 | 0.0059 | 0.0403 | 0.0908 | 0.0001 | 3.95 |
| 14 | 2.38 | 0.0015 | 0.0081 | 0.0178 | 0.0003 | 19.0 |
| 15 | 2.48 | 0.0028 | 0.0155 | 0.0343 | 0.0007 | 9.80 |
| 16 | 2.62 | 0.0016 | 0.0089 | 0.0201 | 0.0013 | 15.6 |
| 17 | 2.65 | 0.0013 | 0.0079 | 0.0180 | 0.0027 | 15.1 |
| 18 | 2.75 | 0.0013 | 0.0082 | 0.0185 | 0.0031 | 14.1 |
| 19 | 2.88 | 0.0010 | 0.0066 | 0.0149 | 0.0048 | 13.9 |
| 20 | 2.91 | 0.0032 | 0.0225 | 0.0509 | 0.0035 | 6.12 |
| 21 | 2.94 | 0.0025 | 0.0164 | 0.0367 | 0.0055 | 7.26 |
| 22 | 2.97 | 0.0016 | 0.0108 | 0.0244 | 0.0056 | 9.70 |
| 23 | 3.02 | 0.0024 | 0.0151 | 0.0339 | 0.0045 | 8.15 |
| 24 | 3.14 | 0.0021 | 0.0165 | 0.0380 | 0.0007 | 9.23 |
| 25 | 3.35 | 0.0039 | 0.0281 | 0.0640 | 0.0003 | 5.61 |
| 26 | 3.49 | 0.0036 | 0.0262 | 0.0599 | 0.0005 | 5.96 |
| 27 | 3.55 | 0.0056 | 0.0404 | 0.0922 | 0.0003 | 3.91 |
| 28 | 3.59 | 0.0041 | 0.0291 | 0.0662 | 0.0003 | 5.42 |
| 29 | 3.75 | 0.0070 | 0.0471 | 0.1060 | 0.0003 | 3.36 |
| 30 | 3.87 | 0.0039 | 0.0274 | 0.0623 | 0.0004 | 5.72 |
| 31 | 3.97 | 0.0160 | 0.1044 | 0.2330 | 0.0004 | 1.52 |
| 32 | 4.05 | 0.0156 | 0.1048 | 0.2345 | 0.0004 | 1.51 |
| 33 | 4.23 | 0.0088 | 0.0647 | 0.1470 | 0.0011 | 2.42 |
| 34 | 4.30 | 0.0145 | 0.1022 | 0.2301 | 0.0012 | 1.54 |
| 35 | 4.32 | 0.0140 | 0.0967 | 0.2170 | 0.0009 | 1.63 |
| 36 | 4.39 | 0.0099 | 0.0708 | 0.1598 | 0.0008 | 2.22 |
| 37 | 4.62 | 0.0123 | 0.0824 | 0.1846 | 0.0015 | 1.90 |
| 38 | 4.68 | 0.0133 | 0.0929 | 0.2086 | 0.0015 | 1.68 |
| 39 | 4.71 | 0.0068 | 0.0435 | 0.0975 | 0.0020 | 3.50 |
| 40 | 4.83 | 0.0097 | 0.0683 | 0.1550 | 0.0020 | 2.26 |
| 41 | 4.91 | 0.0101 | 0.0767 | 0.1756 | 0.0034 | 1.99 |
| 42 | 5.00 | 0.0102 | 0.0742 | 0.1703 | 0.0033 | 2.05 |
| 43 | 5.03 | 0.0098 | 0.0677 | 0.1545 | 0.0033 | 2.24 |
| 44 | 5.07 | 0.0089 | 0.0583 | 0.1323 | 0.0035 | 2.57 |
| 45 | 5.18 | 0.0109 | 0.0633 | 0.1406 | 0.0040 | 2.36 |
| 46 | 5.27 | 0.0130 | 0.0762 | 0.1693 | 0.0025 | 2.02 |
| 47 | 5.28 | 0.0132 | 0.0748 | 0.1652 | 0.0032 | 2.04 |
| 48 | 5.34 | 0.0085 | 0.0566 | 0.1288 | 0.0009 | 2.77 |
| 49 | 5.36 | 0.0084 | 0.0503 | 0.1127 | 0.0034 | 2.97 |
| 50 | 5.46 | 0.0072 | 0.0622 | 0.1451 | 0.0066 | 2.31 |
| 51 | 5.46 | 0.0078 | 0.0646 | 0.1493 | 0.0070 | 2.22 |
| 52 | 5.66 | 0.0170 | 0.1085 | 0.2433 | 0.0023 | 1.44 |
| 53 | 5.69 | 0.0151 | 0.0989 | 0.2224 | 0.0023 | 1.57 |
| 54 | 5.91 | 0.0183 | 0.1086 | 0.2403 | 0.0013 | 1.45 |
| 55 | 5.95 | 0.0209 | 0.1171 | 0.2566 | 0.0011 | 1.35 |
| 56 | 6.39 | 0.0094 | 0.0563 | 0.1253 | 0.0047 | 2.61 |
| 57 | 6.47 | 0.0112 | 0.0655 | 0.1447 | 0.0059 | 2.23 |
| 58 | 6.93 | 0.0161 | 0.0757 | 0.1658 | 0.0024 | 2.04 |
| 59 | 7.00 | 0.0152 | 0.0704 | 0.1537 | 0.0020 | 2.20 |
| 60 | 7.83 | 0.0253 | 0.1250 | 0.2710 | 0.0153 | 1.13 |
| 61 | 7.85 | 0.0253 | 0.1197 | 0.2578 | 0.0184 | 1.15 |
| 62 | 8.42 | 0.0336 | 0.1217 | 0.2571 | 0.0009 | 1.30 |
| 63 | 8.66 | 0.0440 | 0.1592 | 0.3339 | 0.0027 | 0.983 |
| 64 | 8.81 | 0.1042 | 0.3379 | 0.6948 | 0.0016 | 0.469 |
| 65 | 8.85 | 0.0938 | 0.3212 | 0.6649 | 0.0011 | 0.494 |
| 66 | 8.89 | 0.0966 | 0.3477 | 0.7251 | 0.0015 | 0.456 |
| 67 | 8.89 | 0.0994 | 0.3514 | 0.7313 | 0.0020 | 0.450 |
| 68 | 9.19 | 0.1194 | 0.3741 | 0.7664 | 0.0024 | 0.423 |
| 69 | 9.23 | 0.1173 | 0.3964 | 0.8199 | 0.0024 | 0.399 |
| 70 | 9.31 | 0.1092 | 0.3464 | 0.7118 | 0.0018 | 0.457 |
| 71 | 9.38 | 0.1598 | 0.4644 | 0.9410 | 0.0023 | 0.341 |
| 72 | 9.49 | 0.0864 | 0.2753 | 0.5668 | 0.0025 | 0.573 |
| 73 | 9.65 | 0.0796 | 0.3029 | 0.6380 | 0.0023 | 0.521 |
| 74 | 9.68 | 0.0492 | 0.1763 | 0.3697 | 0.0028 | 0.889 |
| 75 | 9.72 | 0.0714 | 0.2658 | 0.5594 | 0.0022 | 0.594 |
| 76 | 9.79 | 0.0848 | 0.2966 | 0.6282 | 0.0013 | 0.534 |
| 77 | 10.06 | 0.0503 | 0.1858 | 0.3907 | 0.0009 | 0.852 |
| 78 | 10.10 | 0.0703 | 0.2116 | 0.4332 | 0.0022 | 0.744 |
| 79 | 10.19 | 0.0669 | 0.2023 | 0.4147 | 0.0027 | 0.776 |
| 80 | 10.25 | 0.0860 | 0.3089 | 0.6632 | 0.0008 | 0.514 |
| 81 | 10.32 | 0.0832 | 0.2871 | 0.5999 | 0.0014 | 0.552 |
| 82 | 10.33 | 0.0825 | 0.2835 | 0.5918 | 0.0017 | 0.558 |
| 83 | 10.37 | 0.1010 | 0.3520 | 0.7497 | 0.0019 | 0.450 |
| 84 | 10.38 | 0.1065 | 0.3486 | 0.7342 | 0.0012 | 0.455 |
| 85 | 10.64 | 0.0499 | 0.1802 | 0.3911 | 0.0014 | 0.876 |
| 86 | 10.80 | 0.0645 | 0.2491 | 0.5359 | 0.0013 | 0.635 |
| 87 | 10.95 | 0.0637 | 0.1982 | 0.4125 | 0.0007 | 0.800 |
| 88 | 10.98 | 0.0671 | 0.2016 | 0.4164 | 0.0012 | 0.785 |
| 89 | 11.01 | 0.0776 | 0.2253 | 0.4629 | 0.0018 | 0.701 |
| 90 | 11.04 | 0.0668 | 0.2060 | 0.4381 | 0.0015 | 0.767 |
| 91 | 11.06 | 0.0632 | 0.1844 | 0.3897 | 0.0008 | 0.859 |
| 92 | 11.10 | 0.0789 | 0.2253 | 0.4650 | 0.0017 | 0.701 |
| 93 | 11.16 | 0.0931 | 0.3065 | 0.6362 | 0.0013 | 0.517 |
| 94 | 11.18 | 0.0904 | 0.3014 | 0.6271 | 0.0012 | 0.526 |
| 95 | 11.22 | 0.0439 | 0.1386 | 0.2868 | 0.0011 | 1.14 |
| 96 | 11.51 | 0.0527 | 0.1668 | 0.3451 | 0.0010 | 0.949 |
| 97 | 11.95 | 0.1167 | 0.2951 | 0.5853 | 0.0033 | 0.534 |
| 98 | 12.02 | 0.1350 | 0.3374 | 0.6672 | 0.0046 | 0.465 |
| 99 | 12.43 | 0.1004 | 0.2471 | 0.4883 | 0.0032 | 0.636 |
| 100 | 12.47 | 0.0733 | 0.1734 | 0.3397 | 0.0015 | 0.910 |
| 101 | 12.58 | 0.0858 | 0.2328 | 0.4708 | 0.0017 | 0.679 |
| 102 | 12.98 | 0.0728 | 0.1736 | 0.3419 | 0.0009 | 0.912 |
| 103 | 13.00 | 0.0735 | 0.1709 | 0.3347 | 0.0018 | 0.921 |
| 104 | 13.01 | 0.0748 | 0.1747 | 0.3427 | 0.0007 | 0.908 |
| 105 | 13.07 | 0.1222 | 0.2996 | 0.5935 | 0.0033 | 0.525 |
| 106 | 13.19 | 0.1095 | 0.2638 | 0.5202 | 0.0017 | 0.600 |
| 107 | 13.21 | 0.1145 | 0.2632 | 0.5139 | 0.0019 | 0.600 |
| 108 | 13.27 | 0.0857 | 0.2093 | 0.4150 | 0.0034 | 0.748 |
| 109 | 13.28 | 0.1021 | 0.2408 | 0.4732 | 0.0030 | 0.653 |
| 110 | 13.43 | 0.1141 | 0.2756 | 0.5443 | 0.0011 | 0.575 |
| 111 | 13.49 | 0.1530 | 0.3332 | 0.6427 | 0.0014 | 0.476 |
| 112 | 13.49 | 0.1675 | 0.3607 | 0.6944 | 0.0012 | 0.440 |
| 113 | 13.54 | 0.1365 | 0.3074 | 0.5977 | 0.0006 | 0.517 |
| 114 | 13.77 | 0.1474 | 0.3276 | 0.6356 | 0.0027 | 0.482 |
| 115 | 13.80 | 0.1287 | 0.2923 | 0.5699 | 0.0029 | 0.539 |
| 116 | 13.81 | 0.3450 | 0.7313 | 1.4020 | 0.0015 | 0.217 |
| 117 | 13.83 | 0.1706 | 0.3818 | 0.7420 | 0.0026 | 0.414 |
| 118 | 13.93 | 0.5461 | 1.1117 | 2.1085 | 0.0003 | 0.143 |
| 119 | 14.71 | 0.2258 | 0.4645 | 0.8835 | 0.0014 | 0.342 |
| 120 | 14.74 | 0.2303 | 0.4702 | 0.8923 | 0.0016 | 0.337 |
| 121 | 15.17 | 0.1615 | 0.3700 | 0.7215 | 0.0010 | 0.429 |
| 122 | 15.39 | 0.1494 | 0.3266 | 0.6322 | 0.0006 | 0.486 |
| 123 | 16.59 | 0.1748 | 0.3301 | 0.6141 | 0.0031 | 0.478 |
| 124 | 16.66 | 0.2895 | 0.5282 | 0.9754 | 0.0021 | 0.300 |
| 125 | 16.71 | 0.3537 | 0.6417 | 1.1835 | 0.0022 | 0.247 |
| 126 | 16.76 | 0.4090 | 0.7357 | 1.3541 | 0.0017 | 0.216 |
| 127 | 16.87 | 0.2162 | 0.4062 | 0.7558 | 0.0046 | 0.387 |
| 128 | 16.90 | 0.2295 | 0.4359 | 0.8130 | 0.0051 | 0.361 |
| 129 | 17.50 | 0.1932 | 0.3735 | 0.6987 | 0.0078 | 0.417 |
| 130 | 18.54 | 0.1325 | 0.2320 | 0.4229 | 0.0104 | 0.657 |
| 131 | 18.55 | 0.1430 | 0.2522 | 0.4608 | 0.0095 | 0.608 |
| 132 | 18.67 | 0.1786 | 0.3217 | 0.5907 | 0.0043 | 0.488 |
| 133 | 18.71 | 0.1142 | 0.1995 | 0.3632 | 0.0095 | 0.761 |
| 134 | 18.77 | 0.1473 | 0.2633 | 0.4826 | 0.0059 | 0.591 |
| 135 | 19.61 | 0.1537 | 0.2660 | 0.4819 | 0.0010 | 0.596 |
| 136 | 19.87 | 0.1066 | 0.1819 | 0.3283 | 0.0171 | 0.800 |
| 137 | 19.94 | 0.1352 | 0.2312 | 0.4170 | 0.0056 | 0.672 |
| 138 | 20.01 | 0.0936 | 0.1609 | 0.2906 | 0.0219 | 0.871 |
| 139 | 20.27 | 0.0659 | 0.1063 | 0.1893 | 0.0084 | 1.39 |
| 140 | 20.71 | 0.1817 | 0.2756 | 0.4829 | 0.0034 | 0.570 |
| 141 | 20.74 | 0.1576 | 0.2415 | 0.4242 | 0.0024 | 0.652 |
| 142 | 20.82 | 0.1171 | 0.1812 | 0.3188 | 0.0016 | 0.871 |
| 143 | 21.65 | 0.3555 | 0.5282 | 0.9177 | 0.0000 | 0.301 |
| 144 | 22.21 | 0.5045 | 0.7186 | 1.2314 | 0.0000 | 0.221 |

Over the whole mesh at 300 K, with the branches numbered by frequency and the means weighted by heat capacity:

| Branch | Mean THz | Heat capacity (kJ/(m³ K)) | Mean speed (km/s) | Mean width (THz) | Particle conductivity (mW/(m K)) |
| --- | --- | --- | --- | --- | --- |
| 1 | 2.24 | 27.1 | 1.183 | 0.0155 | 1047.4 |
| 2 | 2.31 | 27.1 | 1.100 | 0.0154 | 706.3 |
| 3 | 2.36 | 27.1 | 0.994 | 0.0141 | 444.6 |
| 4 | 2.40 | 27.2 | 0.974 | 0.0134 | 543.2 |
| 5 | 2.52 | 27.2 | 1.041 | 0.0154 | 1620.9 |
| 6 | 2.57 | 27.2 | 0.871 | 0.0158 | 261.4 |
| 7 | 2.63 | 27.2 | 0.798 | 0.0162 | 230.9 |
| 8 | 2.68 | 27.2 | 0.663 | 0.0147 | 176.8 |
| 9 | 2.72 | 27.2 | 0.520 | 0.0154 | 60.6 |
| 10 | 2.78 | 27.1 | 0.656 | 0.0157 | 467.1 |
| 11 | 2.83 | 27.1 | 0.435 | 0.0162 | 38.0 |
| 12 | 2.87 | 27.1 | 0.452 | 0.0178 | 40.4 |
| 13 | 2.90 | 27.1 | 0.361 | 0.0166 | 42.9 |
| 14 | 2.94 | 27.1 | 0.454 | 0.0177 | 69.2 |
| 15 | 3.10 | 27.0 | 0.794 | 0.0173 | 87.7 |
| 16 | 3.31 | 27.0 | 0.991 | 0.0283 | 71.6 |
| 17 | 3.42 | 26.9 | 0.848 | 0.0293 | 48.2 |
| 18 | 3.62 | 26.8 | 0.969 | 0.0379 | 71.4 |
| 19 | 3.71 | 26.8 | 1.046 | 0.0404 | 90.9 |
| 20 | 3.87 | 26.7 | 1.300 | 0.0528 | 87.8 |
| 21 | 3.94 | 26.7 | 1.369 | 0.0587 | 146.9 |
| 22 | 4.03 | 26.6 | 1.134 | 0.0611 | 106.6 |
| 23 | 4.11 | 26.6 | 1.066 | 0.0599 | 76.3 |
| 24 | 4.22 | 26.6 | 1.150 | 0.0593 | 100.7 |
| 25 | 4.29 | 26.5 | 1.040 | 0.0605 | 61.8 |
| 26 | 4.38 | 26.5 | 0.975 | 0.0581 | 49.1 |
| 27 | 4.48 | 26.4 | 0.913 | 0.0630 | 36.7 |
| 28 | 4.55 | 26.4 | 0.952 | 0.0650 | 45.2 |
| 29 | 4.64 | 26.4 | 0.827 | 0.0656 | 22.6 |
| 30 | 4.72 | 26.3 | 1.023 | 0.0713 | 56.6 |
| 31 | 4.79 | 26.3 | 0.842 | 0.0763 | 19.5 |
| 32 | 4.84 | 26.3 | 0.872 | 0.0732 | 25.9 |
| 33 | 4.90 | 26.2 | 0.842 | 0.0771 | 37.4 |
| 34 | 4.97 | 26.2 | 0.816 | 0.0801 | 22.4 |
| 35 | 5.02 | 26.2 | 0.925 | 0.0828 | 25.6 |
| 36 | 5.08 | 26.1 | 0.802 | 0.0834 | 17.2 |
| 37 | 5.17 | 26.1 | 0.851 | 0.0795 | 17.2 |
| 38 | 5.23 | 26.0 | 0.782 | 0.0767 | 14.6 |
| 39 | 5.30 | 26.0 | 0.916 | 0.0781 | 19.5 |
| 40 | 5.35 | 26.0 | 0.992 | 0.0785 | 23.7 |
| 41 | 5.43 | 25.9 | 1.031 | 0.0777 | 24.6 |
| 42 | 5.52 | 25.9 | 0.902 | 0.0768 | 17.5 |
| 43 | 5.63 | 25.8 | 1.026 | 0.0807 | 24.0 |
| 44 | 5.69 | 25.8 | 1.200 | 0.0796 | 32.6 |
| 45 | 5.79 | 25.7 | 1.275 | 0.0824 | 39.1 |
| 46 | 5.87 | 25.6 | 1.223 | 0.0784 | 34.0 |
| 47 | 5.98 | 25.6 | 1.579 | 0.0867 | 47.1 |
| 48 | 6.05 | 25.5 | 1.638 | 0.0899 | 50.7 |
| 49 | 6.17 | 25.5 | 1.418 | 0.0936 | 44.7 |
| 50 | 6.26 | 25.4 | 1.406 | 0.0967 | 43.0 |
| 51 | 6.40 | 25.3 | 1.907 | 0.1045 | 63.1 |
| 52 | 6.51 | 25.2 | 1.832 | 0.1065 | 61.8 |
| 53 | 6.64 | 25.1 | 1.742 | 0.1069 | 49.3 |
| 54 | 6.76 | 25.1 | 1.636 | 0.1143 | 40.4 |
| 55 | 6.92 | 24.9 | 1.739 | 0.1213 | 45.0 |
| 56 | 7.04 | 24.8 | 1.616 | 0.1234 | 47.5 |
| 57 | 7.37 | 24.6 | 1.344 | 0.1317 | 26.5 |
| 58 | 7.45 | 24.5 | 1.441 | 0.1332 | 31.9 |
| 59 | 7.65 | 24.4 | 1.419 | 0.1320 | 44.5 |
| 60 | 7.79 | 24.3 | 0.583 | 0.1383 | 5.3 |
| 61 | 8.09 | 24.0 | 0.988 | 0.1586 | 11.2 |
| 62 | 8.26 | 23.9 | 1.499 | 0.1639 | 27.9 |
| 63 | 8.54 | 23.7 | 1.441 | 0.1872 | 19.0 |
| 64 | 8.74 | 23.5 | 1.207 | 0.2134 | 17.0 |
| 65 | 8.89 | 23.4 | 1.044 | 0.2520 | 8.8 |
| 66 | 9.00 | 23.3 | 1.170 | 0.2605 | 10.1 |
| 67 | 9.11 | 23.2 | 1.207 | 0.2494 | 9.8 |
| 68 | 9.20 | 23.1 | 1.152 | 0.2586 | 8.6 |
| 69 | 9.31 | 23.0 | 1.203 | 0.2445 | 10.9 |
| 70 | 9.40 | 22.9 | 1.217 | 0.2548 | 10.2 |
| 71 | 9.54 | 22.8 | 1.136 | 0.2846 | 9.0 |
| 72 | 9.63 | 22.7 | 1.439 | 0.2735 | 19.9 |
| 73 | 9.77 | 22.6 | 1.020 | 0.2986 | 6.4 |
| 74 | 9.88 | 22.5 | 1.021 | 0.2986 | 8.3 |
| 75 | 10.01 | 22.4 | 1.042 | 0.3249 | 5.3 |
| 76 | 10.10 | 22.3 | 1.389 | 0.2889 | 14.5 |
| 77 | 10.42 | 22.0 | 0.686 | 0.3000 | 2.5 |
| 78 | 10.50 | 21.9 | 0.734 | 0.2953 | 2.7 |
| 79 | 10.58 | 21.9 | 0.593 | 0.2883 | 2.0 |
| 80 | 10.62 | 21.8 | 0.673 | 0.2885 | 2.8 |
| 81 | 10.76 | 21.7 | 0.953 | 0.3045 | 6.7 |
| 82 | 10.82 | 21.6 | 0.784 | 0.2929 | 3.3 |
| 83 | 10.96 | 21.5 | 0.715 | 0.2822 | 2.8 |
| 84 | 11.00 | 21.4 | 0.707 | 0.2773 | 2.9 |
| 85 | 11.15 | 21.3 | 0.708 | 0.2835 | 3.3 |
| 86 | 11.21 | 21.3 | 0.763 | 0.2921 | 3.2 |
| 87 | 11.33 | 21.1 | 0.804 | 0.2910 | 3.4 |
| 88 | 11.39 | 21.1 | 0.871 | 0.3123 | 3.7 |
| 89 | 11.63 | 20.8 | 0.741 | 0.2787 | 3.8 |
| 90 | 11.69 | 20.8 | 0.800 | 0.3170 | 4.4 |
| 91 | 11.77 | 20.7 | 0.744 | 0.3084 | 3.2 |
| 92 | 11.83 | 20.6 | 0.620 | 0.3259 | 2.4 |
| 93 | 11.94 | 20.5 | 0.800 | 0.2589 | 3.9 |
| 94 | 12.00 | 20.5 | 0.860 | 0.2652 | 4.3 |
| 95 | 12.12 | 20.4 | 0.634 | 0.2905 | 3.1 |
| 96 | 12.24 | 20.2 | 0.705 | 0.3038 | 2.9 |
| 97 | 12.34 | 20.1 | 0.762 | 0.3324 | 2.5 |
| 98 | 12.43 | 20.0 | 1.044 | 0.3417 | 7.7 |
| 99 | 12.58 | 19.9 | 0.763 | 0.2921 | 3.3 |
| 100 | 12.63 | 19.8 | 0.899 | 0.2751 | 4.3 |
| 101 | 12.73 | 19.7 | 0.779 | 0.2924 | 3.4 |
| 102 | 12.85 | 19.6 | 0.937 | 0.2784 | 5.3 |
| 103 | 13.00 | 19.5 | 0.698 | 0.2571 | 2.6 |
| 104 | 13.14 | 19.3 | 0.684 | 0.2585 | 2.4 |
| 105 | 13.23 | 19.2 | 0.600 | 0.2538 | 1.7 |
| 106 | 13.41 | 19.1 | 0.480 | 0.2237 | 1.3 |
| 107 | 13.45 | 19.0 | 0.497 | 0.2426 | 1.3 |
| 108 | 13.48 | 19.0 | 0.512 | 0.2516 | 1.2 |
| 109 | 13.77 | 18.7 | 0.749 | 0.3011 | 2.9 |
| 110 | 14.00 | 18.5 | 0.968 | 0.3554 | 7.3 |
| 111 | 14.14 | 18.3 | 0.824 | 0.3338 | 2.9 |
| 112 | 14.30 | 18.1 | 0.903 | 0.3029 | 3.8 |
| 113 | 14.55 | 17.9 | 1.162 | 0.3521 | 6.4 |
| 114 | 14.65 | 17.8 | 1.184 | 0.3910 | 5.8 |
| 115 | 14.83 | 17.6 | 1.162 | 0.4377 | 5.8 |
| 116 | 14.93 | 17.5 | 1.358 | 0.4710 | 6.8 |
| 117 | 15.14 | 17.3 | 0.737 | 0.4788 | 1.9 |
| 118 | 15.32 | 17.1 | 0.696 | 0.4876 | 2.2 |
| 119 | 15.45 | 17.0 | 0.788 | 0.4683 | 2.9 |
| 120 | 15.54 | 16.9 | 0.808 | 0.4574 | 3.2 |
| 121 | 15.65 | 16.8 | 0.629 | 0.4833 | 1.4 |
| 122 | 15.83 | 16.6 | 0.482 | 0.4118 | 0.7 |
| 123 | 16.08 | 16.3 | 0.613 | 0.5661 | 0.8 |
| 124 | 16.14 | 16.3 | 0.622 | 0.5638 | 0.8 |
| 125 | 16.39 | 16.0 | 0.584 | 0.3776 | 0.9 |
| 126 | 16.85 | 15.6 | 0.496 | 0.3118 | 0.8 |
| 127 | 16.95 | 15.5 | 0.522 | 0.3655 | 0.8 |
| 128 | 17.00 | 15.4 | 0.521 | 0.3660 | 0.8 |
| 129 | 17.63 | 14.8 | 0.346 | 0.3632 | 0.3 |
| 130 | 18.13 | 14.3 | 0.481 | 0.3368 | 0.7 |
| 131 | 18.43 | 14.0 | 0.253 | 0.2354 | 0.2 |
| 132 | 18.54 | 13.9 | 0.335 | 0.2429 | 0.5 |
| 133 | 18.65 | 13.8 | 0.494 | 0.2222 | 1.4 |
| 134 | 18.79 | 13.7 | 0.540 | 0.2324 | 1.2 |
| 135 | 19.00 | 13.5 | 0.776 | 0.2177 | 3.5 |
| 136 | 19.30 | 13.2 | 0.624 | 0.2276 | 2.2 |
| 137 | 19.54 | 12.9 | 0.511 | 0.2236 | 1.7 |
| 138 | 19.69 | 12.8 | 0.598 | 0.2433 | 1.5 |
| 139 | 19.95 | 12.6 | 0.401 | 0.1949 | 1.2 |
| 140 | 20.11 | 12.4 | 0.547 | 0.2114 | 1.6 |
| 141 | 20.26 | 12.3 | 0.668 | 0.1843 | 2.0 |
| 142 | 20.45 | 12.1 | 0.818 | 0.1758 | 3.0 |
| 143 | 20.82 | 11.8 | 0.911 | 0.3203 | 1.9 |
| 144 | 21.22 | 11.4 | 1.156 | 0.3938 | 2.8 |

The heat capacity comes to 3.15 MJ/(m³ K), and the last column to 8.29 W/(m K). The mean mode moves at 0.94 km/s and has a width of 0.18 THz, against a mean spacing between branches of 22.20/144 = 0.15 THz. Weighted by the particle conductivity, the median speed is 2.92 km/s, the median lifetime 19 ps and the median mean free path 64 nm.

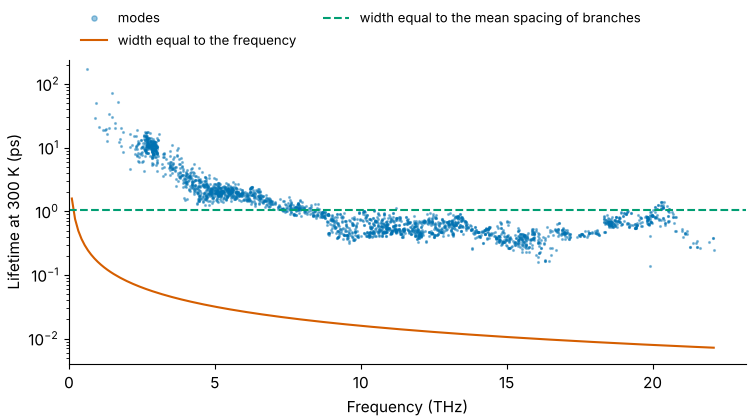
The lifetimes at 300 K of 2,500 modes of S252, picked at random from the mesh's distinct wave vectors. Modes below the dashed line overlap their neighbours, as do some above it where branches crowd. Below the solid line a mode would hardly oscillate, and none of those drawn lies there.

#### The conductivity

Conductivities are in W/(m K). x, y and z are the Cartesian axes in which the conventional cell's unit vectors are a = (1.000, 0.000, 0.000), b = (0.000, 1.000, 0.000), c = (−0.045, −0.048, 0.998).

| T (K) | xx | yy | zz | yz | xz | xy | Mean as particles | Mean between branches | Mean in total | Width ÷ frequency, capped at 100%, mean by heat capacity |
| --- | --- | --- | --- | --- | --- | --- | --- | --- | --- | --- |
| 50 | 111.112 | 88.851 | 240.908 | −1.459 | 1.286 | −0.131 | 146.927 | 0.030 | 146.957 | 0.0% |
| 100 | 31.456 | 26.279 | 64.748 | 0.070 | 0.195 | 0.010 | 40.615 | 0.212 | 40.828 | 0.3% |
| 150 | 16.569 | 14.200 | 33.480 | 0.112 | 0.063 | 0.005 | 20.980 | 0.437 | 21.417 | 0.7% |
| 200 | 11.332 | 9.860 | 22.221 | 0.097 | 0.031 | 0.001 | 13.871 | 0.600 | 14.471 | 1.1% |
| 300 | 7.252 | 6.447 | 13.507 | 0.071 | 0.014 | −0.003 | 8.292 | 0.777 | 9.069 | 1.8% |
| 400 | 5.517 | 4.984 | 9.952 | 0.056 | 0.010 | −0.003 | 5.960 | 0.858 | 6.818 | 2.4% |
| 500 | 4.536 | 4.151 | 8.024 | 0.045 | 0.008 | −0.003 | 4.673 | 0.897 | 5.570 | 3.1% |
| 600 | 3.897 | 3.603 | 6.808 | 0.037 | 0.007 | −0.003 | 3.851 | 0.918 | 4.769 | 3.7% |
| 750 | 3.265 | 3.055 | 5.636 | 0.030 | 0.006 | −0.002 | 3.054 | 0.932 | 3.985 | 4.7% |
| 900 | 2.844 | 2.686 | 4.873 | 0.024 | 0.005 | −0.002 | 2.533 | 0.935 | 3.467 | 5.6% |

At 300 K the principal values are 6.45, 7.25 and 13.5, and the terms between branches give 9% of the mean. From 300 to 600 K the mean goes as T to the power −0.93, where particles with a classical heat capacity would give −1. The value at 50 K hangs on few modes, and is the least sure.

With the heat capacity C, the mean conductivity gives the diffusivity κ/C, which sets how fast a change of temperature spreads, and the effusivity √(κC), which sets how much heat a surface takes up.

| T (K) | κ (W/(m K)) | C (MJ/(m³ K)) | Diffusivity (mm²/s) | Effusivity (W √s/(m² K)) |
| --- | --- | --- | --- | --- |
| 100 | 40.8 | 1.33 | 30.7 | 7370 |
| 300 | 9.07 | 3.15 | 2.88 | 5340 |
| 600 | 4.77 | 3.72 | 1.28 | 4210 |

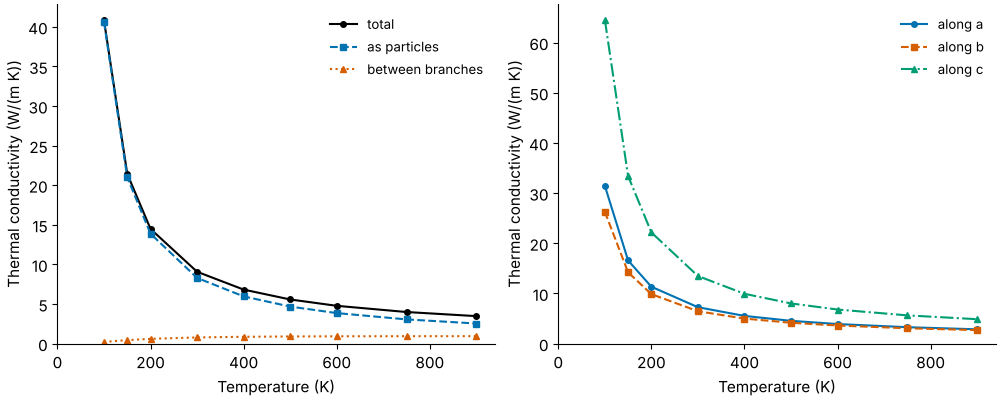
The lattice's thermal conductivity of S252, from the first run (on a mesh, with Lorentzian lines), as the mean over directions with its two parts (left), and in total along the conventional cell's axes (right).

#### Which phonons carry it

| Frequency (THz) | Particle conductivity at 300 K (mW/(m K)) |
| --- | --- |
| 0.00 to 1.11 | 2704.9 |
| 1.11 to 2.22 | 2379.1 |
| 2.22 to 3.33 | 1116.6 |
| 3.33 to 4.44 | 691.3 |
| 4.44 to 5.55 | 311.3 |
| 5.55 to 6.66 | 466.6 |
| 6.66 to 7.78 | 232.9 |
| 7.78 to 8.89 | 86.2 |
| 8.89 to 10.00 | 93.7 |
| 10.00 to 11.11 | 45.8 |
| 11.11 to 12.22 | 45.9 |
| 12.22 to 13.33 | 30.3 |
| 13.33 to 14.44 | 26.5 |
| 14.44 to 15.55 | 27.4 |
| 15.55 to 16.66 | 5.1 |
| 16.66 to 17.77 | 2.7 |
| 17.77 to 18.88 | 4.2 |
| 18.88 to 19.99 | 9.5 |
| 19.99 to 21.11 | 10.2 |
| 21.11 to 22.22 | 1.7 |

| Mean free path up to (nm) | Share of the particle conductivity |
| --- | --- |
| 0.48 | 0.6% |
| 0.96 | 2.0% |
| 1.9 | 5.0% |
| 3.9 | 12.1% |
| 7.7 | 21.0% |
| 15 | 29.0% |
| 31 | 37.7% |
| 62 | 48.0% |
| 124 | 59.8% |
| 247 | 62.8% |
| 495 | 70.3% |
| 990 | 72.2% |
| 1982 | 93.3% |

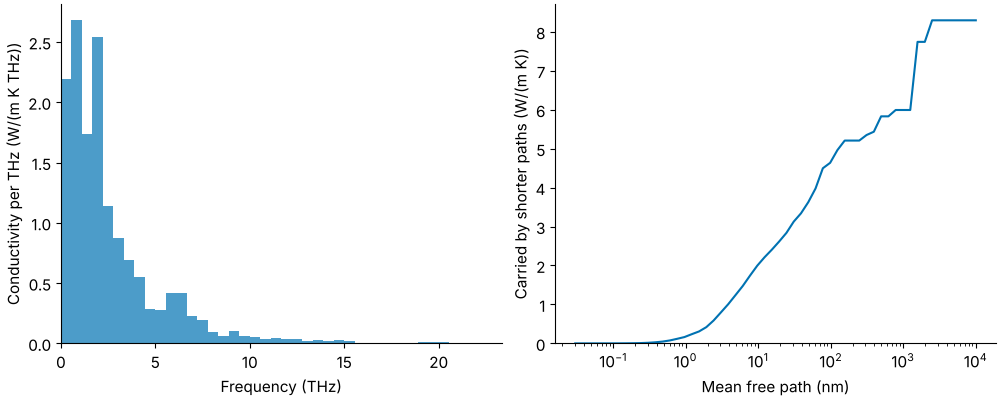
Which phonons of S252 carry the particle part of the conductivity at 300 K, by frequency (left) and accumulated over mean free path (right). Half of it comes from under 1.7 THz, and half from paths shorter than 64 nm.

Walls a distance L apart add a rate of about v/L to each mode. This is the mean conductivity with them, taking the terms between branches as unchanged, beside that of an isotopically pure crystal.

| T (K) | Large crystal | L = 10 nm | L = 30 nm | L = 100 nm | L = 1,000 nm | No isotopes |
| --- | --- | --- | --- | --- | --- | --- |
| 100 | 40.8 | 2.94 | 5.78 | 10.5 | 22.8 | 43.7 |
| 300 | 9.07 | 2.94 | 3.98 | 5.17 | 7.27 | 9.20 |
| 600 | 4.77 | 2.33 | 2.83 | 3.34 | 4.25 | 4.80 |

#### Convergence

At 300 K, as means over directions in W/(m K):

| Run | Wave vectors | Range of the constants (Å) | As particles | Between branches | Total |
| --- | --- | --- | --- | --- | --- |
| Main | 150 | 4.61 | 8.292 | 0.777 | 9.069 |
| Coarser mesh | 40 | 4.61 | 4.705 | 0.790 | 5.494 |
| Coarser mesh and shorter range | 40 | 3.78 | 4.789 | 0.787 | 5.576 |

The runs' differences give an error bar on the mean at 300 K. Where the finer mesh gives more, what a mesh misses is taken to go as its spacing.

| Source | Arithmetic | Change (W/(m K)) |
| --- | --- | --- |
| Mesh, carried on to an endless one | (9.069 − 5.494)/(∛(150/40) − 1) | 6.458 |
| Range of the constants | 5.576 − 5.494 | 0.082 |

The root of the sum of their squares is 6.459 W/(m K).

A finite mesh misses the longest sound waves, and relaxation times treat collisions that keep the crystal momentum as if they resisted the flow. Both tend to make the value too low, and leaving out four-phonon scattering and defects makes it too high.

### The polymorph's values

At 300 K the mean is 9 ± 6 W/(m K). That bar is the mean's alone, and covers the mesh and the range of the third-order constants, but those constants weren't tested against DFT for S252. It doesn't cover the harmonic supercell's size, four-phonon scattering, the shift of frequencies with temperature or defects, which may matter more.

At 300 K S252 conducts 7.25, 6.45 and 13.5 W/(m K) along its conventional axes a, b and c. Half of its particle part comes from mean free paths under 64 nm, and grains of 30 nm would bring the mean down to 3.98 W/(m K).

Along the cell's longest repeat S252 conducts 13.5 W/(m K) at 300 K on the main mesh, and 3.03 on the coarser one. The main mesh is fine along that line and coarse across it, which can overstate the sound waves that run that way. So that value and the anisotropy aren't converged. In S252 a coarser mesh changes the value at 300 K by −39%, so it isn't converged to better than that. In S252 a single mode and its images carry 16% of the particle part, which a finer mesh may change. This is the lattice's part alone. If it is a metal, as in the DFT that relaxed it, the electrons carry heat too and scatter the phonons, and both are left out. The potential has no spins, so magnetic order, its heat capacity and its coupling to the lattice are left out. No separate long-range electric term is added to the phonons, so the splitting of longitudinal from transverse optical modes is missing at Γ and rough near it. The values are for a perfect crystal, and assume that the phase survives at each temperature.

## Inelastic neutron scattering of polymorph S252

The phonons here are calculated in the learned interatomic potential that was used for the structure search.

A neutron that creates a phonon loses that phonon's energy, so the scattering at each momentum transfer Q maps the spectrum. For one mode of angular frequency ω and eigenvector e, the strength is |Σ b·exp(−Q·U·Q/2)·(Q·e)/√m|²·(n + 1)·ħ/(2ω). Σ runs over the primitive cell's N atoms, b is the natural element's coherent scattering length in pymatgen's table, U the atom's mean square displacement, m its mass and n the mode's occupation. The dynamical matrix is taken at Q with the atoms' positions in its phases, so e already holds the phase factor through which the atoms interfere. S(Q, E) is the sum of the strengths in an energy bin, averaged over the directions of Q, and divided by N and by the bin's width. Modes under 0.1 THz are left out.

### Polymorph S252

The phonons are the learned potential's, from a supercell of 3120 atoms. In each of 40 shells of Q, 0.25 1/Å thick, 100 vectors were drawn at random. The table gives S(Q, E) in thousandths of fm² per meV and atom, averaged over ranges of Q in 1/Å. Empty rows are skipped. Below the optical modes the scattering comes from few of the vectors, and is the least sure. Warming fills the low modes, but its thermal factor also weakens every one-phonon line, so the warm spectrum can lie under the cold one at high energies.

| Energy (meV) | 20 K, Q 0 to 2 | 20 K, Q 2 to 4 | 20 K, Q 4 to 6 | 20 K, Q 6 to 8 | 20 K, Q 8 to 10 | 300 K, Q 2 to 10 |
| --- | --- | --- | --- | --- | --- | --- |
| 0.0 to 2.4 | 0.1 | 5.0 | 6.7 | 6.9 | 47.9 | 141.4 |
| 2.4 to 4.8 | 0.1 | 3.8 | 16.5 | 35.9 | 79.8 | 181.5 |
| 4.8 to 7.2 | 0.1 | 6.0 | 15.5 | 55.8 | 67.5 | 136.0 |
| 7.2 to 9.5 | 0.3 | 8.2 | 29.5 | 61.2 | 69.5 | 117.9 |
| 9.5 to 11.9 | 5.7 | 47.7 | 119.7 | 244.0 | 334.7 | 376.2 |
| 11.9 to 14.3 | 3.7 | 32.5 | 86.7 | 163.8 | 237.8 | 236.4 |
| 14.3 to 16.7 | 0.8 | 20.5 | 45.7 | 100.7 | 142.2 | 136.1 |
| 16.7 to 19.1 | 1.4 | 34.4 | 81.9 | 177.6 | 239.7 | 217.2 |
| 19.1 to 21.5 | 1.6 | 40.7 | 88.7 | 203.4 | 272.1 | 229.2 |
| 21.5 to 23.9 | 1.9 | 34.7 | 81.2 | 174.9 | 248.1 | 191.7 |
| 23.9 to 26.3 | 1.6 | 18.1 | 41.8 | 87.0 | 129.2 | 92.6 |
| 26.3 to 28.6 | 2.2 | 16.7 | 36.4 | 86.8 | 111.1 | 80.0 |
| 28.6 to 31.0 | 1.7 | 10.5 | 21.8 | 51.9 | 67.1 | 46.1 |
| 31.0 to 33.4 | 2.9 | 13.6 | 30.3 | 65.4 | 92.1 | 59.5 |
| 33.4 to 35.8 | 1.1 | 6.2 | 12.5 | 23.8 | 39.3 | 22.8 |
| 35.8 to 38.2 | 2.4 | 13.4 | 31.7 | 58.9 | 89.9 | 52.9 |
| 38.2 to 40.6 | 1.5 | 12.4 | 30.6 | 60.7 | 95.0 | 53.5 |
| 40.6 to 43.0 | 1.1 | 10.0 | 24.9 | 46.4 | 71.2 | 40.4 |
| 43.0 to 45.3 | 1.1 | 16.1 | 46.0 | 75.8 | 121.3 | 67.9 |
| 45.3 to 47.7 | 1.0 | 12.0 | 35.4 | 62.7 | 94.7 | 52.8 |
| 47.7 to 50.1 | 1.9 | 13.7 | 41.6 | 67.0 | 104.6 | 57.5 |
| 50.1 to 52.5 | 2.0 | 10.0 | 30.3 | 47.5 | 73.9 | 40.2 |
| 52.5 to 54.9 | 2.0 | 10.8 | 32.5 | 52.8 | 82.6 | 43.6 |
| 54.9 to 57.3 | 1.0 | 7.9 | 22.1 | 36.3 | 60.5 | 30.5 |
| 57.3 to 59.7 | 0.9 | 4.8 | 14.1 | 25.0 | 39.8 | 19.9 |
| 59.7 to 62.1 | 1.5 | 6.0 | 18.3 | 26.8 | 47.0 | 23.1 |
| 62.1 to 64.4 | 1.8 | 6.8 | 21.9 | 31.9 | 53.2 | 26.7 |
| 64.4 to 66.8 | 1.7 | 6.6 | 18.2 | 28.7 | 47.7 | 23.5 |
| 66.8 to 69.2 | 1.0 | 3.0 | 8.9 | 12.4 | 25.7 | 11.5 |
| 69.2 to 71.6 | 1.3 | 4.6 | 12.2 | 17.7 | 31.6 | 15.0 |
| 71.6 to 74.0 | 0.4 | 1.7 | 4.4 | 7.6 | 12.5 | 6.0 |
| 74.0 to 76.4 | 0.5 | 2.4 | 7.4 | 13.6 | 20.6 | 10.0 |
| 76.4 to 78.8 | 1.2 | 5.4 | 15.0 | 26.7 | 41.5 | 20.1 |
| 78.8 to 81.1 | 0.6 | 3.0 | 8.9 | 14.0 | 25.3 | 11.5 |
| 81.1 to 83.5 | 0.7 | 4.7 | 10.3 | 19.4 | 36.2 | 15.7 |
| 83.5 to 85.9 | 0.6 | 3.1 | 8.1 | 13.4 | 23.2 | 10.6 |
| 85.9 to 88.3 | 0.3 | 1.1 | 2.5 | 5.1 | 8.6 | 3.8 |
| 88.3 to 90.7 | 0.2 | 0.6 | 1.3 | 2.3 | 4.7 | 2.0 |
| 90.7 to 93.1 | 0.1 | 0.1 | 0.4 | 0.5 | 1.6 | 0.6 |

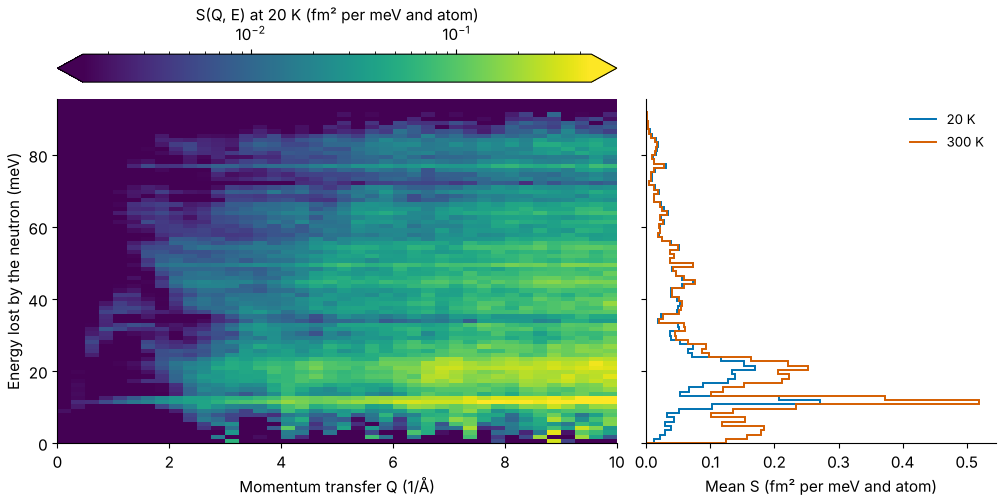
The coherent one-phonon scattering by a powder of S252 at 20 K (left, on a logarithmic scale), and its mean over Q from 2 to 10 1/Å at two temperatures (right). The speckle comes from sampling 100 vectors in each shell of Q.

These are the peaks of the mean spectrum at 20 K. A peak is a bin, 1.19 meV wide, that stands over three combined standard errors above the dip between it and any higher one. The search starts after the first bin that lies wholly above 0.1 THz, and at most the ten highest are listed.

| Energy (meV) | THz | S (fm² per meV and atom) | Standard error of S over ten batches of directions |
| --- | --- | --- | --- |
| 11.3 | 2.74 | 0.2707 | ±0.0059 |
| 20.9 | 5.05 | 0.1692 | ±0.0032 |
| 31.6 | 7.65 | 0.0507 | ±0.0024 |
| 38.8 | 9.38 | 0.0519 | ±0.0018 |
| 44.8 | 10.82 | 0.0733 | ±0.0025 |
| 49.5 | 11.97 | 0.0727 | ±0.0013 |
| 51.9 | 12.55 | 0.0434 | ±0.0014 |
| 54.3 | 13.13 | 0.0517 | ±0.0015 |
| 63.8 | 15.44 | 0.0346 | ±0.0015 |
| 77.0 | 18.61 | 0.0314 | ±0.0009 |

### Limits

The bars cover the sampling alone. Incoherent scattering, absorption, scattering by several phonons and the modes' widths are left out, as is which Q and E an instrument can reach. No separate long-range electric term is added to the phonons, so the splitting of longitudinal from transverse optical modes is missing at Γ and rough near it. The potential has no spins, and magnetic scattering is left out.

## Powder patterns and thermal motion of polymorph S252

DFT here is VASP in r²SCAN+rVV10.

The phonons here are calculated in the learned interatomic potential that was used for the structure search.

A powder pattern is how a laboratory would recognise the phase. The lines' places follow from the cell by Bragg's law, λ = 2d sin θ, and their strengths from the structure factor F = Σ f·exp(−2π² g·U·g)·exp(2πi g·r), summed over the atoms. Here g is the reciprocal vector of length 1/d, r an atom's place, U its tensor of mean square displacements, and f its scattering strength. For X-rays f starts at the atomic number and falls with sin θ/λ, and for neutrons it's a fixed length, which doesn't grow with the atomic number. Both come from standard tables for neutral, natural atoms. The wavelength is set to λ = 1.5406 Å (copper Kα₁) throughout.

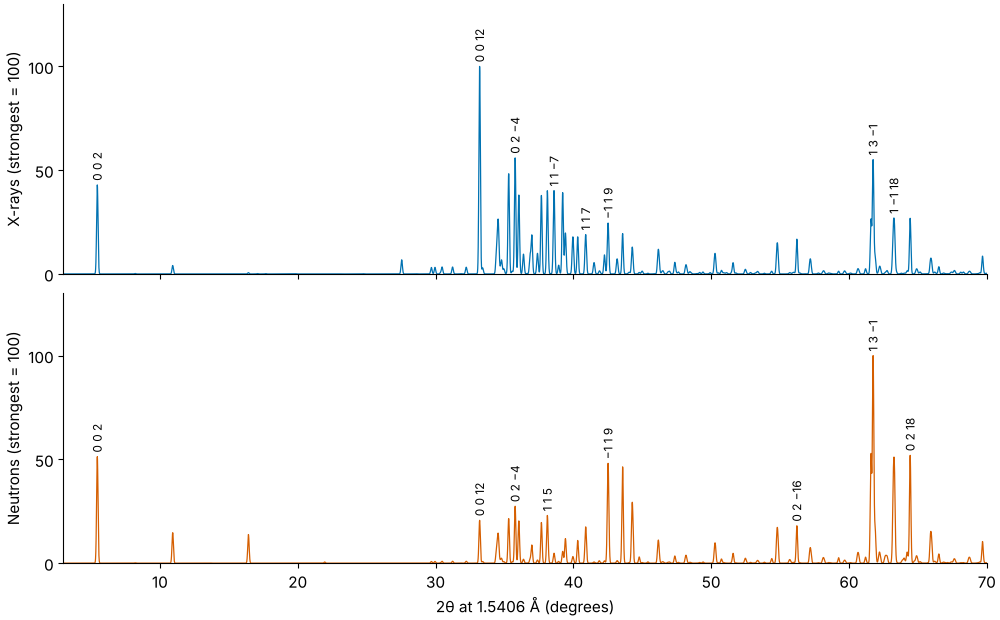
The calculated powder pattern of S252, for X-rays (top) and neutrons (bottom). Lines are given a full width of 0.12°, and some strong peaks are labelled, in the conventional cell of S252, by the reflection that adds the most at their top.

### Polymorph S252

DFT's static cell, in P1, has a = 2.997, b = 5.177 and c = 32.339 Å, with α = 92.9°, β = 92.6° and γ = 90.0°. The thermal strain comes from the learned potential's phonons in twelve strained cells. To first order it is the elastic compliance times Σ E·γ/V, where E is a mode's energy with its zero-point part, γ its Grüneisen tensor and V the volume. At 300 K that gives 0.39%, 0.41% and 0.28% along a, b and c. The cell then has a = 3.009, b = 5.198 and c = 32.430 Å, with α = 92.8°, β = 92.6° and γ = 90.0°, which is 1.1% larger in volume. The fractional coordinates are left as DFT's.

#### Thermal motion

An atom of mass m has U = Σ E·e·e*/(m·ω²), averaged over the mesh's wave vectors and summed over the branches, where E is a mode's energy with its zero-point part and e the atom's part of its eigenvector. These come from the learned potential's harmonic phonons, on a mesh of 18×10×2. A finite mesh misses a little of the longest waves' motion. At 300 K the distinct sites have the following, in Å², with B = 8π²U for the mean.

| Element and Wyckoff letter | x | y | z | Least U | Middle | Greatest | Mean U | B |
| --- | --- | --- | --- | --- | --- | --- | --- | --- |
| O a | 0.7138 | 0.4168 | 0.7886 | 0.0051 | 0.0053 | 0.0057 | 0.0054 | 0.43 |
| O a | 0.7353 | 0.7825 | 0.8586 | 0.0047 | 0.0056 | 0.0062 | 0.0055 | 0.43 |
| O a | 0.6411 | 0.7136 | 0.6461 | 0.0045 | 0.0057 | 0.0058 | 0.0053 | 0.42 |
| O a | 0.1754 | 0.5724 | 0.7161 | 0.0051 | 0.0053 | 0.0057 | 0.0054 | 0.43 |
| O a | 0.3233 | 0.8278 | 0.9642 | 0.0047 | 0.0057 | 0.0059 | 0.0054 | 0.43 |
| O a | 0.5846 | 0.6740 | 0.5332 | 0.0044 | 0.0058 | 0.0058 | 0.0053 | 0.42 |
| O a | 0.2090 | 0.9282 | 0.7891 | 0.0050 | 0.0055 | 0.0060 | 0.0055 | 0.43 |
| O a | 0.2674 | 0.2776 | 0.8591 | 0.0047 | 0.0056 | 0.0059 | 0.0054 | 0.43 |
| O a | 0.1416 | 0.2091 | 0.6463 | 0.0045 | 0.0058 | 0.0059 | 0.0054 | 0.43 |
| O a | 0.6753 | 0.0607 | 0.7155 | 0.0049 | 0.0055 | 0.0058 | 0.0054 | 0.43 |
| O a | 0.8064 | 0.3277 | 0.9642 | 0.0047 | 0.0056 | 0.0060 | 0.0054 | 0.43 |
| O a | 0.0847 | 0.1743 | 0.5334 | 0.0044 | 0.0058 | 0.0058 | 0.0053 | 0.42 |
| O a | 0.9671 | 0.4258 | 0.2852 | 0.0051 | 0.0054 | 0.0057 | 0.0054 | 0.43 |
| O a | 0.0014 | 0.7891 | 0.3550 | 0.0045 | 0.0058 | 0.0059 | 0.0054 | 0.43 |
| O a | 0.8981 | 0.7234 | 0.1428 | 0.0045 | 0.0057 | 0.0058 | 0.0053 | 0.42 |
| O a | 0.4318 | 0.5823 | 0.2128 | 0.0051 | 0.0054 | 0.0057 | 0.0054 | 0.43 |
| O a | 0.0529 | 0.8205 | 0.4679 | 0.0044 | 0.0058 | 0.0058 | 0.0053 | 0.42 |
| O a | 0.8477 | 0.6835 | 0.0299 | 0.0045 | 0.0057 | 0.0057 | 0.0053 | 0.42 |
| O a | 0.4675 | 0.9381 | 0.2859 | 0.0049 | 0.0055 | 0.0058 | 0.0054 | 0.43 |
| O a | 0.5009 | 0.2844 | 0.3553 | 0.0045 | 0.0057 | 0.0058 | 0.0053 | 0.42 |
| O a | 0.3977 | 0.2187 | 0.1430 | 0.0046 | 0.0058 | 0.0059 | 0.0054 | 0.43 |
| O a | 0.9314 | 0.0701 | 0.2122 | 0.0049 | 0.0055 | 0.0058 | 0.0054 | 0.43 |
| O a | 0.5530 | 0.3210 | 0.4682 | 0.0044 | 0.0058 | 0.0058 | 0.0053 | 0.42 |
| O a | 0.3457 | 0.1841 | 0.0301 | 0.0045 | 0.0057 | 0.0058 | 0.0053 | 0.42 |
| Fe a | 0.1550 | 0.8893 | 0.6748 | 0.0048 | 0.0051 | 0.0055 | 0.0051 | 0.40 |
| Fe a | 0.3273 | 0.5074 | 0.9975 | 0.0042 | 0.0043 | 0.0067 | 0.0050 | 0.40 |
| Fe a | 0.7545 | 0.1008 | 0.8296 | 0.0047 | 0.0050 | 0.0057 | 0.0051 | 0.40 |
| Fe a | 0.8347 | 0.0075 | 0.9975 | 0.0042 | 0.0043 | 0.0068 | 0.0051 | 0.40 |
| Fe a | 0.4122 | 0.8990 | 0.1717 | 0.0047 | 0.0051 | 0.0055 | 0.0051 | 0.40 |
| Fe a | 0.0686 | 0.4975 | 0.5007 | 0.0042 | 0.0043 | 0.0065 | 0.0050 | 0.39 |
| Fe a | 0.9868 | 0.1090 | 0.3265 | 0.0048 | 0.0051 | 0.0055 | 0.0051 | 0.40 |
| Fe a | 0.5686 | 0.9974 | 0.5006 | 0.0042 | 0.0043 | 0.0066 | 0.0050 | 0.40 |
| Ni a | 0.2244 | 0.6020 | 0.8276 | 0.0043 | 0.0045 | 0.0050 | 0.0046 | 0.36 |
| Ni a | 0.6923 | 0.7424 | 0.7525 | 0.0041 | 0.0042 | 0.0043 | 0.0042 | 0.33 |
| Ni a | 0.6566 | 0.3867 | 0.6768 | 0.0044 | 0.0045 | 0.0050 | 0.0046 | 0.37 |
| Ni a | 0.1936 | 0.2467 | 0.7519 | 0.0041 | 0.0042 | 0.0043 | 0.0042 | 0.33 |
| Ni a | 0.4866 | 0.6114 | 0.3245 | 0.0044 | 0.0046 | 0.0050 | 0.0046 | 0.37 |
| Ni a | 0.9496 | 0.7518 | 0.2494 | 0.0041 | 0.0043 | 0.0043 | 0.0042 | 0.33 |
| Ni a | 0.9123 | 0.3965 | 0.1736 | 0.0044 | 0.0046 | 0.0050 | 0.0046 | 0.37 |
| Ni a | 0.4492 | 0.2564 | 0.2487 | 0.0041 | 0.0042 | 0.0043 | 0.0042 | 0.33 |
| Cu a | 0.5331 | 0.8032 | 0.9115 | 0.0042 | 0.0075 | 0.0139 | 0.0085 | 0.67 |
| Cu a | 0.6127 | 0.6894 | 0.5895 | 0.0039 | 0.0129 | 0.0133 | 0.0100 | 0.79 |
| Cu a | 0.5315 | 0.3046 | 0.9119 | 0.0042 | 0.0079 | 0.0148 | 0.0090 | 0.71 |
| Cu a | 0.1132 | 0.1958 | 0.5898 | 0.0039 | 0.0120 | 0.0123 | 0.0094 | 0.74 |
| Cu a | 0.0271 | 0.8008 | 0.4114 | 0.0039 | 0.0120 | 0.0123 | 0.0094 | 0.74 |
| Cu a | 0.8731 | 0.6992 | 0.0862 | 0.0039 | 0.0129 | 0.0133 | 0.0100 | 0.79 |
| Cu a | 0.5270 | 0.3070 | 0.4119 | 0.0039 | 0.0129 | 0.0133 | 0.0100 | 0.79 |
| Cu a | 0.3718 | 0.2053 | 0.0866 | 0.0040 | 0.0120 | 0.0123 | 0.0094 | 0.75 |

| T (K) | Mean U of O | Mean U of Fe | Mean U of Ni | Mean U of Cu |
| --- | --- | --- | --- | --- |
| 0 | 0.0028 | 0.0016 | 0.0015 | 0.0022 |
| 100 | 0.0032 | 0.0022 | 0.0020 | 0.0037 |
| 200 | 0.0042 | 0.0036 | 0.0031 | 0.0065 |
| 300 | 0.0054 | 0.0051 | 0.0044 | 0.0095 |
| 400 | 0.0067 | 0.0066 | 0.0058 | 0.0125 |
| 600 | 0.0096 | 0.0098 | 0.0085 | 0.0186 |
| 900 | 0.0141 | 0.0146 | 0.0126 | 0.0279 |

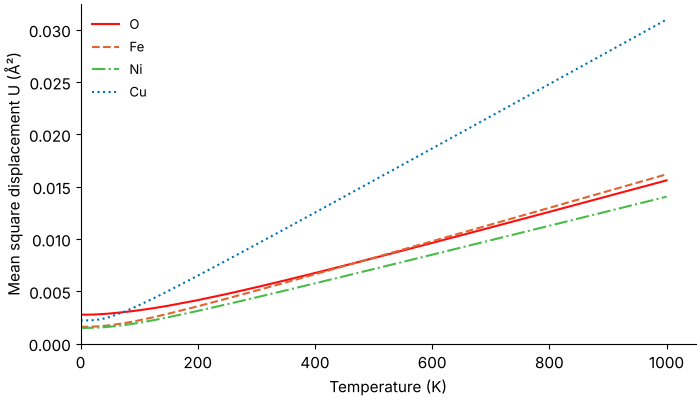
The harmonic mean square displacement along one direction in S252, averaged over directions and over each element's atoms. What remains at 0 K is zero-point motion.

#### The strongest X-ray line, worked through

For 0 0 12, d = 2.6964 Å, so 2θ = 33.20° and sin θ/λ = 0.1854 per Å. Each element's sum is over its atoms in the calculated cell of 48, and holds their phases and thermal factors.

| Element | f (electrons) | Sum, real part | Imaginary part |
| --- | --- | --- | --- |
| O | 5.87 | −14.551 | 0.081 |
| Fe | 20.55 | 7.415 | −0.103 |
| Ni | 22.66 | 7.156 | 0.332 |
| Cu | 24.07 | 7.358 | −0.085 |

Adding f times each sum gives |F| = 406.2 electrons. The line's strength is |F|² times the number of equivalent reflections, 2, times the Lorentz and polarisation factor (1 + cos²2θ)/(sin²θ·cos θ) = 21.7. Neutrons have the same form without the factor 1 + cos²2θ.

#### Lines

From 2θ = 3.1° to 70°, 147 distinct reflections reach 1% of the strongest for X-rays or for neutrons. Reflections that overlap are listed apart.

| h k l | d (Å) | 2θ (°) | Equivalents | X-ray F (electrons) | X-ray strength (strongest = 100) | Neutron F (fm) | Neutron strength (strongest = 100) |
| --- | --- | --- | --- | --- | --- | --- | --- |
| 0 0 2 | 16.1787 | 5.46 | 2 | 41.8 | 42.9 | 31.2 | 98.9 |
| 0 0 4 | 8.0893 | 10.93 | 2 | 25.9 | 4.1 | 33.3 | 28.2 |
| 0 0 6 | 5.3929 | 16.42 | 2 | 15.2 | 0.6 | 48.2 | 26.5 |
| 0 0 8 | 4.0447 | 21.96 | 2 | 3.9 | 0.0 | 12.8 | 1.1 |
| 0 0 10 | 3.2357 | 27.54 | 2 | 86.8 | 6.8 | 3.8 | 0.1 |
| 1 0 0 | 3.0060 | 29.70 | 2 | 46.0 | 1.6 | 14.8 | 0.8 |
| 1 0 −1 | 3.0056 | 29.70 | 2 | 44.0 | 1.5 | 14.0 | 0.7 |
| 1 0 1 | 2.9807 | 29.95 | 2 | 43.9 | 1.5 | 14.0 | 0.7 |
| 1 0 −2 | 2.9796 | 29.97 | 2 | 47.9 | 1.7 | 15.7 | 0.9 |
| 1 0 2 | 2.9318 | 30.47 | 2 | 47.0 | 1.6 | 15.3 | 0.8 |
| 1 0 −3 | 2.9300 | 30.49 | 2 | 49.1 | 1.8 | 16.2 | 0.9 |
| 1 0 3 | 2.8625 | 31.22 | 2 | 48.2 | 1.6 | 15.9 | 0.8 |
| 1 0 −4 | 2.8601 | 31.25 | 2 | 51.7 | 1.8 | 17.3 | 1.0 |
| 1 0 4 | 2.7772 | 32.21 | 2 | 45.7 | 1.4 | 14.7 | 0.7 |
| 1 0 −5 | 2.7744 | 32.24 | 2 | 56.4 | 2.1 | 19.3 | 1.2 |
| 0 0 12 | 2.6964 | 33.20 | 2 | 406.2 | 100.0 | 116.1 | 39.8 |
| 1 0 5 | 2.6805 | 33.40 | 2 | 56.5 | 1.9 | 19.1 | 1.1 |
| 1 0 −6 | 2.6774 | 33.44 | 2 | 45.0 | 1.2 | 14.3 | 0.6 |
| 1 −1 0 | 2.6040 | 34.41 | 2 | 91.6 | 4.7 | 44.0 | 5.3 |
| 1 1 −1 | 2.6037 | 34.42 | 2 | 91.9 | 4.7 | 44.6 | 5.5 |
| 1 1 0 | 2.5987 | 34.48 | 2 | 61.0 | 2.1 | 25.9 | 1.8 |
| −1 1 1 | 2.5985 | 34.49 | 2 | 67.4 | 2.5 | 28.8 | 2.3 |
| 0 2 0 | 2.5956 | 34.53 | 2 | 154.9 | 13.3 | 73.6 | 14.9 |
| 1 −1 1 | 2.5926 | 34.57 | 2 | 110.4 | 6.8 | 50.4 | 6.9 |
| 1 1 −2 | 2.5918 | 34.58 | 2 | 105.9 | 6.2 | 48.0 | 6.3 |
| 0 2 −2 | 2.5829 | 34.70 | 2 | 57.1 | 1.8 | 25.2 | 1.7 |
| 1 1 1 | 2.5773 | 34.78 | 2 | 64.9 | 2.3 | 25.0 | 1.7 |
| 1 0 6 | 2.5767 | 34.79 | 2 | 53.6 | 1.6 | 17.7 | 0.8 |
| −1 1 2 | 2.5766 | 34.79 | 2 | 55.7 | 1.7 | 21.2 | 1.2 |
| 1 0 −7 | 2.5735 | 34.83 | 2 | 45.6 | 1.1 | 14.5 | 0.6 |
| 1 −1 2 | 2.5652 | 34.95 | 2 | 47.0 | 1.2 | 16.1 | 0.7 |
| 1 1 −3 | 2.5639 | 34.97 | 2 | 47.7 | 1.2 | 16.4 | 0.7 |
| 1 1 2 | 2.5406 | 35.30 | 2 | 209.7 | 23.3 | 86.9 | 19.9 |
| −1 1 3 | 2.5395 | 35.32 | 2 | 218.9 | 25.4 | 90.9 | 21.7 |
| 0 2 −4 | 2.5079 | 35.78 | 2 | 329.5 | 55.9 | 143.4 | 52.8 |
| 1 1 3 | 2.4906 | 36.03 | 2 | 199.4 | 20.2 | 91.0 | 21.0 |
| −1 1 4 | 2.4891 | 36.06 | 2 | 189.9 | 18.2 | 86.8 | 19.1 |
| 1 0 7 | 2.4697 | 36.35 | 2 | 46.4 | 1.1 | 14.6 | 0.5 |
| 1 −1 4 | 2.4685 | 36.37 | 2 | 88.9 | 3.9 | 22.9 | 1.3 |
| 1 1 −5 | 2.4665 | 36.40 | 2 | 89.7 | 4.0 | 23.9 | 1.4 |
| 1 0 −8 | 2.4664 | 36.40 | 2 | 48.2 | 1.2 | 15.5 | 0.6 |
| 0 2 4 | 2.4367 | 36.86 | 2 | 132.6 | 8.5 | 36.5 | 3.2 |
| 1 1 4 | 2.4295 | 36.97 | 2 | 134.9 | 8.7 | 56.5 | 7.7 |
| −1 1 5 | 2.4277 | 37.00 | 2 | 148.1 | 10.5 | 63.3 | 9.7 |
| 1 −1 5 | 2.4039 | 37.38 | 2 | 107.7 | 5.4 | 25.9 | 1.6 |
| 1 1 −6 | 2.4017 | 37.41 | 2 | 105.1 | 5.1 | 25.3 | 1.5 |
| 0 2 −6 | 2.3854 | 37.68 | 2 | 286.8 | 37.8 | 127.0 | 37.7 |
| 1 1 5 | 2.3601 | 38.10 | 2 | 220.0 | 21.7 | 103.8 | 24.6 |
| −1 1 6 | 2.3581 | 38.13 | 2 | 207.1 | 19.2 | 96.8 | 21.4 |
| 1 −1 6 | 2.3320 | 38.58 | 2 | 218.9 | 20.9 | 46.4 | 4.8 |
| 1 1 −7 | 2.3296 | 38.62 | 2 | 228.5 | 22.7 | 48.1 | 5.2 |
| 0 0 14 | 2.3112 | 38.94 | 2 | 93.4 | 3.7 | 20.8 | 0.9 |
| 0 2 6 | 2.2949 | 39.22 | 2 | 305.1 | 39.1 | 70.9 | 10.9 |
| 1 1 6 | 2.2849 | 39.40 | 2 | 159.4 | 10.6 | 75.8 | 12.4 |
| −1 1 7 | 2.2827 | 39.44 | 2 | 160.3 | 10.7 | 75.1 | 12.1 |
| 1 −1 7 | 2.2551 | 39.95 | 2 | 157.1 | 10.0 | 39.3 | 3.2 |
| 1 1 −8 | 2.2526 | 39.99 | 2 | 146.7 | 8.7 | 37.8 | 3.0 |
| 0 2 −8 | 2.2353 | 40.32 | 2 | 212.6 | 17.9 | 100.9 | 21.1 |
| 1 1 7 | 2.2061 | 40.87 | 2 | 166.1 | 10.6 | 96.4 | 18.7 |
| −1 1 8 | 2.2038 | 40.92 | 2 | 163.5 | 10.2 | 95.2 | 18.2 |
| 1 −1 8 | 2.1754 | 41.48 | 2 | 89.4 | 3.0 | 17.1 | 0.6 |
| 1 1 −9 | 2.1729 | 41.53 | 2 | 93.5 | 3.2 | 18.1 | 0.6 |
| 0 2 −9 | 2.1557 | 41.87 | 2 | 40.4 | 0.6 | 29.4 | 1.7 |
| 0 2 8 | 2.1370 | 42.26 | 2 | 160.5 | 9.2 | 33.4 | 2.1 |
| 1 1 8 | 2.1256 | 42.49 | 2 | 192.5 | 13.0 | 161.6 | 49.2 |
| −1 1 9 | 2.1233 | 42.54 | 2 | 202.7 | 14.4 | 170.4 | 54.6 |
| 1 −1 9 | 2.0948 | 43.15 | 2 | 113.4 | 4.4 | 27.3 | 1.4 |
| 1 1 −10 | 2.0923 | 43.20 | 2 | 109.3 | 4.0 | 27.1 | 1.3 |
| 0 2 −10 | 2.0754 | 43.57 | 2 | 241.7 | 19.4 | 222.6 | 89.3 |
| 1 1 9 | 2.0452 | 44.25 | 2 | 156.8 | 7.9 | 140.2 | 34.5 |
| −1 1 10 | 2.0429 | 44.30 | 2 | 146.6 | 6.9 | 131.0 | 30.1 |
| 0 0 16 | 2.0223 | 44.78 | 2 | 48.2 | 0.7 | 57.9 | 5.8 |
| 0 2 −11 | 1.9958 | 45.41 | 2 | 33.9 | 0.3 | 26.9 | 1.2 |
| 1 1 10 | 1.9660 | 46.14 | 2 | 134.6 | 5.3 | 82.5 | 11.1 |
| −1 1 11 | 1.9637 | 46.19 | 2 | 135.7 | 5.4 | 82.8 | 11.2 |
| 0 2 −12 | 1.9180 | 47.36 | 2 | 139.9 | 5.4 | 64.0 | 6.4 |
| 1 1 11 | 1.8888 | 48.14 | 2 | 95.5 | 2.4 | 52.3 | 4.2 |
| −1 1 12 | 1.8866 | 48.20 | 2 | 96.5 | 2.5 | 53.4 | 4.3 |
| 1 1 12 | 1.8143 | 50.25 | 2 | 147.4 | 5.2 | 85.3 | 10.3 |
| −1 1 13 | 1.8122 | 50.31 | 2 | 158.6 | 6.0 | 92.1 | 12.0 |
| 0 0 18 | 1.7976 | 50.75 | 2 | 85.2 | 1.7 | 52.7 | 3.9 |
| 0 2 −14 | 1.7701 | 51.59 | 2 | 153.1 | 5.3 | 81.6 | 9.0 |
| 1 1 13 | 1.7429 | 52.46 | 2 | 86.3 | 1.6 | 50.0 | 3.3 |
| −1 1 14 | 1.7409 | 52.52 | 2 | 70.8 | 1.1 | 41.5 | 2.3 |
| 1 −1 14 | 1.7165 | 53.33 | 2 | 44.8 | 0.4 | 30.6 | 1.2 |
| 1 1 −15 | 1.7144 | 53.40 | 2 | 47.7 | 0.5 | 33.4 | 1.4 |
| 0 2 14 | 1.6852 | 54.40 | 2 | 62.8 | 0.8 | 55.5 | 3.8 |
| 1 1 14 | 1.6749 | 54.76 | 2 | 212.6 | 8.9 | 127.5 | 20.0 |
| −1 1 15 | 1.6729 | 54.83 | 2 | 219.8 | 9.5 | 132.2 | 21.4 |
| 1 −1 15 | 1.6497 | 55.67 | 2 | 50.4 | 0.5 | 45.3 | 2.5 |
| 1 1 −16 | 1.6477 | 55.75 | 2 | 43.2 | 0.4 | 39.8 | 1.9 |
| 0 2 −16 | 1.6350 | 56.22 | 2 | 299.8 | 16.8 | 171.8 | 34.7 |
| 1 1 15 | 1.6102 | 57.16 | 2 | 165.7 | 4.9 | 92.6 | 9.8 |
| −1 1 16 | 1.6083 | 57.23 | 2 | 156.5 | 4.4 | 87.0 | 8.7 |
| 1 −1 16 | 1.5863 | 58.10 | 2 | 71.9 | 0.9 | 55.8 | 3.5 |
| 1 1 −17 | 1.5844 | 58.18 | 2 | 67.0 | 0.8 | 52.6 | 3.1 |
| 0 2 16 | 1.5584 | 59.25 | 2 | 89.2 | 1.3 | 68.1 | 5.0 |
| 1 1 16 | 1.5489 | 59.65 | 2 | 64.1 | 0.7 | 36.9 | 1.5 |
| −1 1 17 | 1.5472 | 59.72 | 2 | 70.4 | 0.8 | 40.5 | 1.8 |
| 1 −1 17 | 1.5263 | 60.62 | 2 | 106.9 | 1.8 | 81.6 | 7.0 |
| 1 1 −18 | 1.5245 | 60.70 | 2 | 101.8 | 1.6 | 78.3 | 6.4 |
| 0 2 −18 | 1.5133 | 61.20 | 2 | 116.6 | 2.1 | 69.1 | 4.9 |
| 2 0 −1 | 1.5045 | 61.59 | 2 | 407.2 | 25.2 | 311.0 | 99.0 |
| 2 0 0 | 1.5030 | 61.66 | 2 | 81.0 | 1.0 | 38.1 | 1.5 |
| 1 −3 0 | 1.5012 | 61.74 | 2 | 322.0 | 15.7 | 232.6 | 55.2 |
| 1 3 −1 | 1.5011 | 61.75 | 2 | 336.1 | 17.1 | 243.6 | 60.5 |
| 1 −3 1 | 1.5010 | 61.75 | 2 | 276.8 | 11.6 | 198.9 | 40.4 |
| 1 3 −2 | 1.5008 | 61.76 | 2 | 260.3 | 10.2 | 186.4 | 35.4 |
| 2 0 1 | 1.4982 | 61.88 | 2 | 84.5 | 1.1 | 51.5 | 2.7 |
| 1 3 0 | 1.4982 | 61.88 | 2 | 95.6 | 1.4 | 76.8 | 6.0 |
| −1 3 1 | 1.4982 | 61.88 | 2 | 100.8 | 1.5 | 79.7 | 6.5 |
| 2 0 −3 | 1.4979 | 61.90 | 2 | 77.0 | 0.9 | 47.8 | 2.3 |
| 1 −3 2 | 1.4976 | 61.91 | 2 | 108.0 | 1.8 | 84.7 | 7.3 |
| 1 3 −3 | 1.4973 | 61.92 | 2 | 110.7 | 1.8 | 85.8 | 7.5 |
| 1 3 1 | 1.4921 | 62.16 | 2 | 44.9 | 0.3 | 41.4 | 1.7 |
| −1 3 2 | 1.4920 | 62.17 | 2 | 49.4 | 0.4 | 44.4 | 2.0 |
| 1 −3 3 | 1.4910 | 62.21 | 2 | 50.4 | 0.4 | 41.4 | 1.7 |
| 1 1 17 | 1.4910 | 62.22 | 2 | 85.1 | 1.1 | 50.0 | 2.5 |
| 1 3 −4 | 1.4907 | 62.23 | 2 | 53.9 | 0.4 | 43.4 | 1.9 |
| −1 1 18 | 1.4893 | 62.29 | 2 | 80.4 | 1.0 | 46.9 | 2.2 |
| 1 3 2 | 1.4829 | 62.59 | 2 | 31.3 | 0.1 | 41.0 | 1.7 |
| −1 3 3 | 1.4827 | 62.60 | 2 | 37.0 | 0.2 | 46.2 | 2.1 |
| 1 −3 4 | 1.4814 | 62.66 | 2 | 40.5 | 0.2 | 47.9 | 2.3 |
| 1 3 −5 | 1.4810 | 62.68 | 2 | 46.2 | 0.3 | 52.9 | 2.8 |
| 2 0 3 | 1.4795 | 62.75 | 2 | 73.0 | 0.8 | 53.8 | 2.9 |
| 2 0 −5 | 1.4788 | 62.79 | 2 | 76.4 | 0.8 | 55.7 | 3.1 |
| 0 0 22 | 1.4708 | 63.17 | 2 | 174.4 | 4.4 | 81.8 | 6.6 |
| 1 −1 18 | 1.4696 | 63.22 | 2 | 347.8 | 17.3 | 254.6 | 63.9 |
| 1 1 −19 | 1.4679 | 63.30 | 2 | 360.5 | 18.6 | 264.5 | 68.8 |
| 1 3 4 | 1.4562 | 63.87 | 2 | 5.7 | 0.0 | 34.5 | 1.2 |
| −1 3 5 | 1.4558 | 63.89 | 2 | 6.2 | 0.0 | 36.2 | 1.3 |
| 1 −3 6 | 1.4539 | 63.99 | 2 | 17.5 | 0.0 | 46.3 | 2.1 |
| 1 3 −7 | 1.4533 | 64.02 | 2 | 17.7 | 0.0 | 47.6 | 2.2 |
| 2 0 5 | 1.4497 | 64.19 | 2 | 69.9 | 0.7 | 76.7 | 5.7 |
| 2 0 −7 | 1.4486 | 64.25 | 2 | 70.0 | 0.7 | 76.1 | 5.6 |
| 0 2 18 | 1.4448 | 64.44 | 2 | 441.2 | 26.8 | 323.0 | 100.0 |
| 1 1 18 | 1.4362 | 64.87 | 2 | 110.5 | 1.7 | 66.6 | 4.2 |
| −1 1 19 | 1.4347 | 64.95 | 2 | 111.6 | 1.7 | 67.0 | 4.3 |
| 1 −1 19 | 1.4161 | 65.91 | 2 | 207.5 | 5.6 | 154.3 | 22.1 |
| 1 1 −20 | 1.4145 | 65.99 | 2 | 190.7 | 4.8 | 141.2 | 18.5 |
| 2 0 7 | 1.4108 | 66.19 | 2 | 66.7 | 0.6 | 35.7 | 1.2 |
| 0 2 −20 | 1.4045 | 66.52 | 2 | 158.0 | 3.2 | 94.1 | 8.1 |
| 1 1 19 | 1.3846 | 67.61 | 2 | 98.1 | 1.2 | 57.0 | 2.9 |
| −1 1 20 | 1.3831 | 67.69 | 2 | 94.4 | 1.1 | 54.9 | 2.7 |
| 1 −1 20 | 1.3655 | 68.68 | 2 | 69.7 | 0.6 | 59.6 | 3.1 |
| 1 1 −21 | 1.3640 | 68.77 | 2 | 70.7 | 0.6 | 59.5 | 3.1 |
| 0 0 24 | 1.3482 | 69.69 | 2 | 265.8 | 8.2 | 149.8 | 19.3 |

### Limits

Texture, absorption, anomalous scattering and diffuse scattering are left out. The neutron pattern is the nuclei's alone, with no magnetic lines. No separate long-range electric term is added to the phonons, so the splitting of longitudinal from transverse optical modes is missing at Γ and rough near it. Fluorescence from Fe would raise the background at this wavelength (copper Kα₁).

## Local structure and the atoms' vibrations of polymorph S252

The phonons here are calculated in the learned interatomic potential that was used for the structure search.

Total scattering and X-ray absorption fine structure see distances between atoms, blurred by vibration. Neighbours tend to move together, so the blur is less than their separate motions would give. For two atoms joined by the unit vector d, the mean square relative displacement is σ² = d·U₁·d + d·U₂·d − 2⟨(d·u₁)(d·u₂)⟩, where U is an atom's own mean square displacement and the last term is summed over all the phonons with their phases.

### Polymorph S252

The phonons are the learned potential's, from a supercell of 3120 atoms and a mesh of 18×10×2 wave vectors. Distances are those of its static structure, with no thermal expansion.

#### Near contacts

Each row is a set of contacts that symmetry makes equal, in the first shell of its two elements. Two elements are listed if their shortest distance is within 1.25 times the larger of their nearest-neighbour distances. A shell ends at the widest gap in their distances that begins within 1.35 times the shortest. σ² is in Å². The last column is the share of the two atoms' separate motion at 300 K that their moving together removes.

| Pair | Length (Å) | In the primitive cell | σ² at 20 K | σ² at 100 K | σ² at 200 K | σ² at 300 K | σ² at 450 K | σ² at 600 K | Correlation |
| --- | --- | --- | --- | --- | --- | --- | --- | --- | --- |
| Fe–O | 1.916 | 1 | 0.0026 | 0.0026 | 0.0028 | 0.0033 | 0.0041 | 0.0051 | 69% |
| Fe–O | 1.916 | 1 | 0.0026 | 0.0026 | 0.0029 | 0.0033 | 0.0041 | 0.0051 | 69% |
| Fe–O | 1.917 | 1 | 0.0026 | 0.0026 | 0.0029 | 0.0033 | 0.0042 | 0.0051 | 69% |
| Fe–O | 1.918 | 1 | 0.0026 | 0.0027 | 0.0029 | 0.0033 | 0.0042 | 0.0052 | 68% |
| Fe–O | 1.946 | 2 | 0.0028 | 0.0028 | 0.0031 | 0.0036 | 0.0047 | 0.0058 | 65% |
| Fe–O | 1.947 | 2 | 0.0028 | 0.0028 | 0.0031 | 0.0037 | 0.0047 | 0.0059 | 65% |
| Fe–O | 1.947 | 2 | 0.0028 | 0.0028 | 0.0031 | 0.0036 | 0.0047 | 0.0058 | 65% |
| Fe–O | 1.955 | 1 | 0.0029 | 0.0030 | 0.0032 | 0.0038 | 0.0049 | 0.0061 | 64% |
| Fe–O | 1.959 | 1 | 0.0029 | 0.0029 | 0.0033 | 0.0040 | 0.0051 | 0.0065 | 62% |
| Fe–O | 1.997 | 1 | 0.0031 | 0.0032 | 0.0037 | 0.0045 | 0.0059 | 0.0075 | 55% |
| Fe–O | 2.001 | 1 | 0.0032 | 0.0033 | 0.0038 | 0.0046 | 0.0061 | 0.0077 | 55% |
| Fe–O | 2.011 | 2 | 0.0032 | 0.0033 | 0.0039 | 0.0047 | 0.0063 | 0.0080 | 54% |
| Fe–O | 2.011 | 2 | 0.0032 | 0.0033 | 0.0039 | 0.0047 | 0.0063 | 0.0080 | 54% |
| Fe–O | 2.012 | 1 | 0.0034 | 0.0034 | 0.0040 | 0.0048 | 0.0064 | 0.0082 | 54% |
| Fe–O | 2.013 | 1 | 0.0033 | 0.0034 | 0.0039 | 0.0048 | 0.0064 | 0.0081 | 53% |
| Fe–O | 2.013 | 1 | 0.0033 | 0.0034 | 0.0040 | 0.0049 | 0.0065 | 0.0082 | 53% |
| Fe–O | 2.013 | 1 | 0.0034 | 0.0035 | 0.0040 | 0.0049 | 0.0065 | 0.0083 | 54% |
| Fe–O | 2.013 | 1 | 0.0033 | 0.0034 | 0.0039 | 0.0048 | 0.0063 | 0.0081 | 53% |
| Fe–O | 2.014 | 1 | 0.0033 | 0.0034 | 0.0040 | 0.0049 | 0.0065 | 0.0083 | 52% |
| Fe–O | 2.014 | 1 | 0.0033 | 0.0034 | 0.0039 | 0.0048 | 0.0065 | 0.0082 | 53% |
| Fe–O | 2.014 | 1 | 0.0033 | 0.0034 | 0.0039 | 0.0048 | 0.0064 | 0.0081 | 53% |
| Fe–O | 2.014 | 1 | 0.0033 | 0.0034 | 0.0039 | 0.0048 | 0.0064 | 0.0082 | 53% |
| Fe–O | 2.015 | 2 | 0.0033 | 0.0034 | 0.0040 | 0.0048 | 0.0065 | 0.0082 | 53% |
| Fe–O | 2.015 | 1 | 0.0033 | 0.0034 | 0.0040 | 0.0048 | 0.0065 | 0.0082 | 53% |
| Fe–O | 2.015 | 1 | 0.0033 | 0.0034 | 0.0040 | 0.0048 | 0.0065 | 0.0082 | 53% |
| Fe–O | 2.015 | 1 | 0.0033 | 0.0034 | 0.0040 | 0.0048 | 0.0065 | 0.0082 | 53% |
| Fe–O | 2.017 | 1 | 0.0033 | 0.0034 | 0.0040 | 0.0049 | 0.0066 | 0.0084 | 53% |
| Fe–O | 2.022 | 1 | 0.0034 | 0.0035 | 0.0041 | 0.0051 | 0.0068 | 0.0086 | 52% |
| Fe–O | 2.042 | 1 | 0.0034 | 0.0036 | 0.0044 | 0.0056 | 0.0076 | 0.0097 | 46% |
| Fe–O | 2.042 | 1 | 0.0034 | 0.0036 | 0.0044 | 0.0055 | 0.0075 | 0.0096 | 46% |
| Fe–O | 2.109 | 1 | 0.0040 | 0.0043 | 0.0054 | 0.0070 | 0.0097 | 0.0125 | 31% |
| Fe–O | 2.148 | 1 | 0.0043 | 0.0047 | 0.0062 | 0.0081 | 0.0113 | 0.0147 | 24% |
| Fe–O | 2.149 | 1 | 0.0043 | 0.0047 | 0.0062 | 0.0081 | 0.0114 | 0.0148 | 23% |
| Fe–O | 2.150 | 1 | 0.0043 | 0.0048 | 0.0062 | 0.0082 | 0.0114 | 0.0148 | 23% |
| Fe–O | 2.150 | 2 | 0.0043 | 0.0047 | 0.0062 | 0.0082 | 0.0114 | 0.0148 | 23% |
| Fe–O | 2.151 | 1 | 0.0044 | 0.0047 | 0.0062 | 0.0081 | 0.0113 | 0.0147 | 23% |
| Fe–O | 2.151 | 1 | 0.0044 | 0.0047 | 0.0062 | 0.0081 | 0.0114 | 0.0147 | 23% |
| Fe–O | 2.152 | 1 | 0.0043 | 0.0048 | 0.0062 | 0.0082 | 0.0115 | 0.0149 | 22% |
| Fe–O | 2.152 | 1 | 0.0044 | 0.0048 | 0.0062 | 0.0082 | 0.0114 | 0.0148 | 23% |
| Fe–O | 2.154 | 1 | 0.0044 | 0.0048 | 0.0063 | 0.0082 | 0.0115 | 0.0149 | 23% |
| Fe–O | 2.193 | 1 | 0.0047 | 0.0053 | 0.0073 | 0.0097 | 0.0137 | 0.0179 | 14% |
| Ni–O | 1.989 | 2 | 0.0030 | 0.0030 | 0.0033 | 0.0040 | 0.0051 | 0.0065 | 61% |
| Ni–O | 1.989 | 2 | 0.0030 | 0.0030 | 0.0033 | 0.0040 | 0.0051 | 0.0065 | 61% |
| Ni–O | 1.989 | 2 | 0.0030 | 0.0030 | 0.0033 | 0.0040 | 0.0052 | 0.0065 | 61% |
| Ni–O | 1.992 | 1 | 0.0031 | 0.0031 | 0.0034 | 0.0041 | 0.0053 | 0.0067 | 61% |
| Ni–O | 1.999 | 1 | 0.0030 | 0.0031 | 0.0034 | 0.0041 | 0.0054 | 0.0068 | 59% |
| Ni–O | 2.000 | 1 | 0.0030 | 0.0031 | 0.0035 | 0.0041 | 0.0054 | 0.0068 | 59% |
| Ni–O | 2.000 | 1 | 0.0030 | 0.0031 | 0.0034 | 0.0041 | 0.0054 | 0.0068 | 60% |
| Ni–O | 2.003 | 1 | 0.0031 | 0.0031 | 0.0035 | 0.0042 | 0.0055 | 0.0069 | 58% |
| Ni–O | 2.012 | 1 | 0.0030 | 0.0031 | 0.0036 | 0.0043 | 0.0057 | 0.0072 | 56% |
| Ni–O | 2.071 | 1 | 0.0035 | 0.0036 | 0.0043 | 0.0053 | 0.0071 | 0.0090 | 44% |
| Ni–O | 2.072 | 1 | 0.0036 | 0.0037 | 0.0043 | 0.0053 | 0.0072 | 0.0092 | 44% |
| Ni–O | 2.073 | 2 | 0.0036 | 0.0037 | 0.0043 | 0.0053 | 0.0072 | 0.0092 | 44% |
| Ni–O | 2.073 | 1 | 0.0036 | 0.0037 | 0.0043 | 0.0053 | 0.0072 | 0.0092 | 44% |
| Ni–O | 2.074 | 1 | 0.0036 | 0.0037 | 0.0043 | 0.0054 | 0.0073 | 0.0093 | 44% |
| Ni–O | 2.074 | 1 | 0.0036 | 0.0037 | 0.0043 | 0.0053 | 0.0072 | 0.0092 | 44% |
| Ni–O | 2.079 | 1 | 0.0036 | 0.0037 | 0.0044 | 0.0054 | 0.0073 | 0.0094 | 43% |
| Ni–O | 2.079 | 1 | 0.0036 | 0.0037 | 0.0043 | 0.0054 | 0.0073 | 0.0093 | 43% |
| Ni–O | 2.080 | 1 | 0.0036 | 0.0037 | 0.0044 | 0.0054 | 0.0073 | 0.0093 | 43% |
| Ni–O | 2.081 | 1 | 0.0036 | 0.0037 | 0.0044 | 0.0054 | 0.0073 | 0.0093 | 43% |
| Ni–O | 2.082 | 1 | 0.0036 | 0.0037 | 0.0044 | 0.0055 | 0.0074 | 0.0094 | 42% |
| Ni–O | 2.101 | 1 | 0.0038 | 0.0040 | 0.0048 | 0.0061 | 0.0083 | 0.0106 | 38% |
| Ni–O | 2.101 | 1 | 0.0038 | 0.0040 | 0.0048 | 0.0060 | 0.0082 | 0.0106 | 38% |
| Ni–O | 2.102 | 1 | 0.0038 | 0.0040 | 0.0048 | 0.0061 | 0.0083 | 0.0106 | 38% |
| Ni–O | 2.103 | 1 | 0.0039 | 0.0040 | 0.0048 | 0.0061 | 0.0083 | 0.0107 | 38% |
| Ni–O | 2.106 | 1 | 0.0039 | 0.0041 | 0.0049 | 0.0062 | 0.0085 | 0.0109 | 38% |
| Ni–O | 2.108 | 1 | 0.0038 | 0.0040 | 0.0048 | 0.0061 | 0.0083 | 0.0107 | 37% |
| Ni–O | 2.112 | 2 | 0.0039 | 0.0040 | 0.0049 | 0.0062 | 0.0084 | 0.0108 | 37% |
| Ni–O | 2.112 | 1 | 0.0039 | 0.0040 | 0.0049 | 0.0062 | 0.0084 | 0.0108 | 37% |
| Ni–O | 2.113 | 1 | 0.0039 | 0.0040 | 0.0049 | 0.0062 | 0.0085 | 0.0109 | 37% |
| Ni–O | 2.113 | 1 | 0.0039 | 0.0040 | 0.0049 | 0.0062 | 0.0084 | 0.0108 | 37% |
| Ni–O | 2.117 | 1 | 0.0038 | 0.0040 | 0.0049 | 0.0062 | 0.0084 | 0.0108 | 35% |
| Ni–O | 2.138 | 1 | 0.0039 | 0.0041 | 0.0051 | 0.0066 | 0.0090 | 0.0116 | 32% |
| Ni–O | 2.159 | 1 | 0.0040 | 0.0043 | 0.0054 | 0.0070 | 0.0097 | 0.0125 | 29% |
| Ni–O | 2.160 | 1 | 0.0040 | 0.0043 | 0.0055 | 0.0071 | 0.0098 | 0.0127 | 29% |
| Ni–O | 2.161 | 2 | 0.0040 | 0.0043 | 0.0055 | 0.0071 | 0.0099 | 0.0127 | 28% |
| Ni–O | 2.161 | 2 | 0.0040 | 0.0043 | 0.0055 | 0.0071 | 0.0099 | 0.0127 | 29% |
| Ni–O | 2.161 | 1 | 0.0040 | 0.0043 | 0.0055 | 0.0071 | 0.0099 | 0.0127 | 29% |
| Ni–O | 2.163 | 1 | 0.0040 | 0.0043 | 0.0055 | 0.0071 | 0.0098 | 0.0126 | 28% |
| Ni–O | 2.163 | 1 | 0.0040 | 0.0043 | 0.0055 | 0.0071 | 0.0098 | 0.0126 | 29% |
| Ni–O | 2.163 | 1 | 0.0040 | 0.0043 | 0.0055 | 0.0070 | 0.0097 | 0.0126 | 29% |
| Ni–O | 2.171 | 1 | 0.0042 | 0.0045 | 0.0057 | 0.0075 | 0.0104 | 0.0134 | 26% |
| Cu–O | 1.831 | 1 | 0.0021 | 0.0022 | 0.0023 | 0.0026 | 0.0031 | 0.0038 | 69% |
| Cu–O | 1.831 | 1 | 0.0021 | 0.0022 | 0.0023 | 0.0026 | 0.0031 | 0.0038 | 69% |
| Cu–O | 1.832 | 1 | 0.0022 | 0.0022 | 0.0023 | 0.0026 | 0.0031 | 0.0038 | 69% |
| Cu–O | 1.834 | 1 | 0.0022 | 0.0022 | 0.0023 | 0.0026 | 0.0031 | 0.0038 | 70% |
| Cu–O | 1.834 | 1 | 0.0022 | 0.0022 | 0.0023 | 0.0026 | 0.0031 | 0.0038 | 70% |
| Cu–O | 1.835 | 1 | 0.0022 | 0.0022 | 0.0023 | 0.0026 | 0.0031 | 0.0038 | 70% |
| Cu–O | 1.837 | 1 | 0.0022 | 0.0022 | 0.0023 | 0.0026 | 0.0032 | 0.0039 | 69% |
| Cu–O | 1.837 | 1 | 0.0022 | 0.0022 | 0.0023 | 0.0026 | 0.0032 | 0.0039 | 69% |
| Cu–O | 1.838 | 1 | 0.0022 | 0.0022 | 0.0024 | 0.0026 | 0.0032 | 0.0039 | 69% |
| Cu–O | 1.839 | 1 | 0.0022 | 0.0022 | 0.0024 | 0.0026 | 0.0032 | 0.0039 | 69% |
| Cu–O | 1.840 | 1 | 0.0022 | 0.0022 | 0.0024 | 0.0026 | 0.0032 | 0.0039 | 69% |
| Cu–O | 1.840 | 1 | 0.0022 | 0.0022 | 0.0024 | 0.0026 | 0.0032 | 0.0039 | 69% |
| Cu–O | 1.860 | 1 | 0.0023 | 0.0024 | 0.0025 | 0.0029 | 0.0036 | 0.0044 | 68% |
| Cu–O | 1.863 | 1 | 0.0023 | 0.0024 | 0.0026 | 0.0029 | 0.0037 | 0.0045 | 67% |
| Cu–O | 1.863 | 1 | 0.0024 | 0.0024 | 0.0026 | 0.0030 | 0.0037 | 0.0046 | 67% |
| Cu–O | 1.869 | 1 | 0.0024 | 0.0024 | 0.0026 | 0.0030 | 0.0037 | 0.0046 | 67% |

Where a shell is narrow, a measurement sees its thermal σ² and the static variance of its lengths added together. By kind, and split at any gap of over 0.2 Å, these are:

| Pair | Contacts in the primitive cell | Mean length (Å) | Static variance (Å²) | Thermal σ² at 20 K (Å²) | At 300 K | Range of lengths (Å) | Range of σ² at 300 K |
| --- | --- | --- | --- | --- | --- | --- | --- |
| Fe–O | 48 | 2.030 | 0.0060 | 0.0034 | 0.0054 | 1.916 to 2.193 | 0.0033 to 0.0097 |
| Ni–O | 48 | 2.085 | 0.0036 | 0.0036 | 0.0057 | 1.989 to 2.171 | 0.0040 to 0.0075 |
| Cu–O | 16 | 1.843 | 0.0002 | 0.0022 | 0.0027 | 1.831 to 1.869 | 0.0026 to 0.0030 |

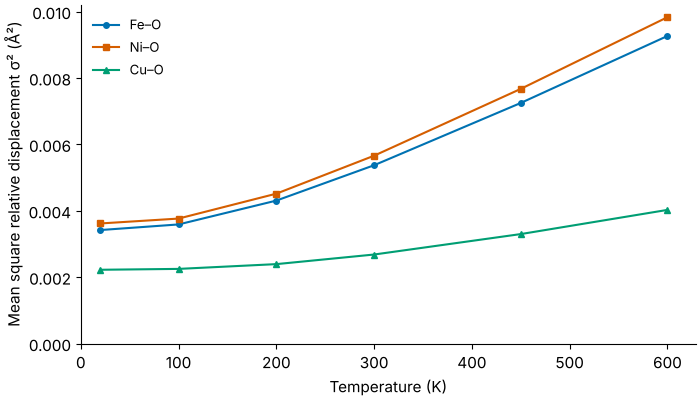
The mean σ² of each kind of near contact in S252. A stiff bond has a small value that rises slowly.

#### Pair distribution

Every pair within 13.5 Å adds a Gaussian of variance σ² at its distance. With ρᵢⱼ(r) the pairs of two elements per Å and per atom, each counted from both of its atoms, ρ the atoms per Å³ and w an element's weight, G(r) = Σ wᵢ·wⱼ·ρᵢⱼ(r)/(⟨w⟩²·r) − 4πr·ρ. Here ρ = 1/10.423. For X-rays w is taken as the atomic number, and for neutrons it is the natural element's scattering length in pymatgen's table. At 300 K, in 1/Å²:

| r (Å) | X-rays | neutrons |
| --- | --- | --- |
| 1.20 | −1.45 | −1.45 |
| 1.30 | −1.57 | −1.57 |
| 1.40 | −1.69 | −1.69 |
| 1.50 | −1.81 | −1.81 |
| 1.60 | −1.93 | −1.93 |
| 1.70 | −1.99 | −1.99 |
| 1.80 | −0.56 | −0.35 |
| 1.90 | 0.70 | 1.77 |
| 2.00 | 2.39 | 4.81 |
| 2.10 | 1.53 | 3.60 |
| 2.20 | −0.74 | 0.24 |
| 2.30 | −2.37 | −2.17 |
| 2.40 | −2.81 | −2.83 |
| 2.50 | −2.77 | −2.89 |
| 2.60 | −2.58 | −2.61 |
| 2.70 | −2.29 | −1.90 |
| 2.80 | −1.10 | −0.67 |
| 2.90 | 4.99 | 4.30 |
| 3.00 | 11.68 | 9.40 |
| 3.10 | 4.33 | 2.81 |
| 3.20 | 0.92 | −0.79 |
| 3.30 | 1.99 | −0.18 |
| 3.40 | 0.85 | −0.08 |
| 3.50 | 0.20 | 0.80 |
| 3.60 | 0.87 | 2.46 |
| 3.70 | −0.59 | 0.75 |
| 3.80 | −2.85 | −2.58 |
| 3.90 | −3.61 | −3.70 |
| 4.00 | −3.75 | −3.53 |
| 4.10 | −3.35 | −2.93 |
| 4.20 | −1.47 | −1.59 |
| 4.30 | −0.81 | −1.51 |
| 4.40 | −0.77 | −1.63 |
| 4.50 | 0.08 | −0.14 |
| 4.60 | 0.83 | 2.46 |
| 4.70 | 1.66 | 5.02 |
| 4.80 | −0.65 | 1.84 |
| 4.90 | −2.70 | −1.45 |
| 5.00 | −2.13 | −1.25 |
| 5.10 | 2.87 | 2.56 |
| 5.20 | 8.20 | 5.93 |
| 5.30 | 4.77 | 2.17 |
| 5.40 | 1.00 | −1.10 |
| 5.50 | −1.57 | −2.68 |
| 5.60 | −3.82 | −4.03 |
| 5.70 | −4.37 | −4.25 |
| 5.80 | −2.87 | −3.16 |
| 5.90 | 1.61 | 0.19 |
| 6.00 | 5.72 | 3.55 |
| 6.10 | 2.46 | 1.68 |
| 6.20 | −0.18 | 1.00 |
| 6.30 | 0.08 | 2.75 |
| 6.40 | −1.22 | 1.61 |
| 6.50 | −2.47 | −0.51 |
| 6.60 | −0.53 | 0.08 |
| 6.70 | 1.87 | 0.90 |
| 6.80 | 1.03 | −0.18 |
| 6.90 | −0.66 | −0.82 |
| 7.00 | −2.43 | −1.51 |
| 7.10 | −4.22 | −3.53 |
| 7.20 | −2.80 | −3.00 |
| 7.30 | 1.02 | 0.25 |
| 7.40 | 1.42 | 0.85 |
| 7.50 | −0.72 | −0.28 |
| 7.60 | −1.33 | 0.27 |
| 7.70 | −1.29 | 0.34 |
| 7.80 | 1.95 | 2.02 |
| 7.90 | 8.68 | 6.29 |
| 8.00 | 6.91 | 3.88 |

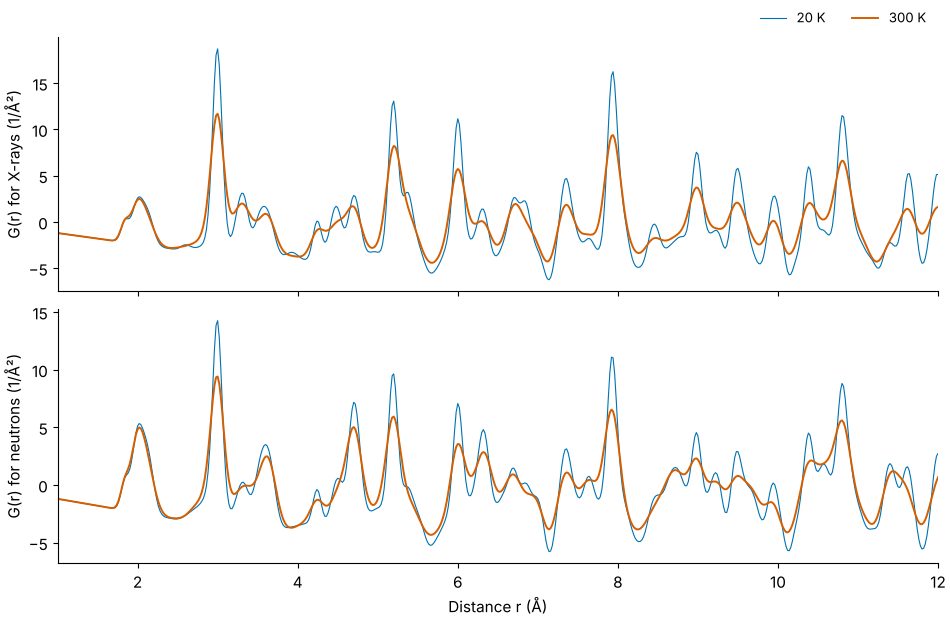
The reduced pair distribution function of S252 at 20 and 300 K, weighted for X-rays and for neutrons. The peaks' widths come from harmonic vibration alone, with no instrument's blur.

#### Kinetic energies and isotopes

An atom's kinetic energy K is half of its share of every mode's energy, and its mean force constant is its mass times its mean square angular frequency. K exceeds the classical 3kT/2 by an amount that, when hot, goes as the force constant over the mass, so among one element's sites the stiffest draws the heavy isotopes most. Modes too soft to count elsewhere are given their classical energy here. For a nominal isotope one unit heavier than the element's mean mass m, whether or not it has one, ln β = (K/kT − 3/2)/(m + 1), to first order in the mass. For the first site below at 300 K that is (50.131/25.852 − 1.5)/(16.00 + 1) = 25.83×10⁻³. Between two phases at equilibrium the difference of their 1000 ln β is the vibrational part of the fractionation, per thousand. In the heaviest elements the nucleus's size matters more.

| Element | Atoms | Nearest neighbour (Å) | K at 20 K (meV) | K at 300 K | K at 600 K | Force constant (N/m) | 1000 ln β at 300 K | At 600 K |
| --- | --- | --- | --- | --- | --- | --- | --- | --- |
| O | 1 | 2.072 | 36.613 | 50.131 | 83.528 | 154 | 25.83 | 6.79 |
| O | 1 | 1.860 | 44.552 | 55.519 | 86.590 | 236 | 38.09 | 10.28 |
| O | 1 | 1.840 | 46.284 | 56.668 | 87.253 | 254 | 40.71 | 11.03 |
| O | 1 | 2.071 | 36.642 | 50.145 | 83.536 | 154 | 25.87 | 6.80 |
| O | 1 | 1.863 | 42.345 | 53.994 | 85.733 | 213 | 34.62 | 9.30 |
| O | 1 | 1.831 | 44.222 | 55.331 | 86.521 | 234 | 37.67 | 10.20 |
| O | 1 | 2.082 | 36.396 | 50.037 | 83.481 | 153 | 25.62 | 6.74 |
| O | 1 | 1.869 | 44.430 | 55.376 | 86.503 | 233 | 37.77 | 10.18 |
| O | 1 | 1.835 | 46.325 | 56.750 | 87.307 | 255 | 40.90 | 11.09 |
| O | 1 | 2.079 | 36.463 | 50.063 | 83.494 | 153 | 25.68 | 6.76 |
| O | 1 | 1.863 | 42.224 | 53.926 | 85.696 | 212 | 34.47 | 9.26 |
| O | 1 | 1.837 | 43.891 | 55.086 | 86.375 | 230 | 37.11 | 10.03 |
| O | 1 | 2.073 | 36.647 | 50.147 | 83.537 | 155 | 25.87 | 6.80 |
| O | 1 | 1.834 | 46.317 | 56.745 | 87.305 | 255 | 40.88 | 11.09 |
| O | 1 | 1.839 | 46.259 | 56.653 | 87.246 | 253 | 40.68 | 11.02 |
| O | 1 | 2.073 | 36.640 | 50.142 | 83.534 | 154 | 25.86 | 6.80 |
| O | 1 | 1.837 | 43.895 | 55.088 | 86.376 | 230 | 37.11 | 10.03 |
| O | 1 | 1.832 | 44.235 | 55.339 | 86.522 | 234 | 37.68 | 10.20 |
| O | 1 | 2.080 | 36.447 | 50.053 | 83.489 | 153 | 25.66 | 6.75 |
| O | 1 | 1.840 | 46.273 | 56.660 | 87.249 | 253 | 40.69 | 11.03 |
| O | 1 | 1.834 | 46.294 | 56.731 | 87.297 | 255 | 40.85 | 11.08 |
| O | 1 | 2.081 | 36.451 | 50.054 | 83.489 | 153 | 25.66 | 6.75 |
| O | 1 | 1.831 | 44.226 | 55.333 | 86.522 | 234 | 37.67 | 10.20 |
| O | 1 | 1.838 | 43.901 | 55.091 | 86.375 | 230 | 37.12 | 10.03 |
| Fe | 1 | 1.916 | 22.078 | 43.787 | 80.164 | 234 | 3.41 | 0.89 |
| Fe | 1 | 1.997 | 22.339 | 43.754 | 80.132 | 231 | 3.39 | 0.88 |
| Fe | 1 | 1.918 | 21.848 | 43.673 | 80.102 | 229 | 3.33 | 0.87 |
| Fe | 1 | 2.001 | 22.275 | 43.728 | 80.118 | 230 | 3.37 | 0.87 |
| Fe | 1 | 1.917 | 22.092 | 43.784 | 80.162 | 234 | 3.41 | 0.89 |
| Fe | 1 | 2.011 | 22.607 | 43.860 | 80.189 | 236 | 3.46 | 0.90 |
| Fe | 1 | 1.916 | 22.092 | 43.789 | 80.165 | 234 | 3.41 | 0.89 |
| Fe | 1 | 2.013 | 22.528 | 43.823 | 80.168 | 234 | 3.43 | 0.89 |
| Ni | 1 | 1.992 | 20.952 | 43.061 | 79.762 | 207 | 2.78 | 0.71 |
| Ni | 1 | 2.071 | 20.661 | 42.734 | 79.580 | 190 | 2.56 | 0.66 |
| Ni | 1 | 1.989 | 21.105 | 43.141 | 79.807 | 212 | 2.83 | 0.73 |
| Ni | 1 | 2.072 | 20.620 | 42.715 | 79.570 | 189 | 2.55 | 0.65 |
| Ni | 1 | 1.989 | 21.107 | 43.142 | 79.807 | 212 | 2.83 | 0.73 |
| Ni | 1 | 2.073 | 20.647 | 42.727 | 79.576 | 189 | 2.56 | 0.65 |
| Ni | 1 | 1.989 | 21.107 | 43.140 | 79.806 | 212 | 2.83 | 0.73 |
| Ni | 1 | 2.073 | 20.648 | 42.728 | 79.577 | 190 | 2.56 | 0.65 |
| Cu | 1 | 1.860 | 15.890 | 41.885 | 79.191 | 168 | 1.86 | 0.49 |
| Cu | 1 | 1.831 | 15.297 | 41.986 | 79.264 | 176 | 1.92 | 0.51 |
| Cu | 1 | 1.863 | 15.579 | 41.778 | 79.133 | 162 | 1.80 | 0.47 |
| Cu | 1 | 1.835 | 15.522 | 42.022 | 79.282 | 178 | 1.94 | 0.52 |
| Cu | 1 | 1.834 | 15.521 | 42.023 | 79.282 | 178 | 1.94 | 0.52 |
| Cu | 1 | 1.832 | 15.289 | 41.985 | 79.264 | 176 | 1.92 | 0.51 |
| Cu | 1 | 1.831 | 15.301 | 41.987 | 79.265 | 176 | 1.92 | 0.51 |
| Cu | 1 | 1.834 | 15.506 | 42.018 | 79.280 | 178 | 1.94 | 0.52 |

### Limits

The motion is harmonic, so the peaks are symmetric. These values have no error bar of their own. The potential has no spins, so magnetic order, its heat capacity and its coupling to the lattice are left out. No separate long-range electric term is added to the phonons, so the splitting of longitudinal from transverse optical modes is missing at Γ and rough near it.

## Optical properties of FeCuNiO3 in polymorph S252

It is one ordered structure, in space group P1.

#### Set-up

The cell has 48 atoms, and these vectors in Å, which fix the axes x, y and z and all fractional coordinates: a₁ = (2.9973, 0.0002, 0.0003); a₂ = (-0.0011, 5.1765, -0.0048); a₃ = (-1.4585, -1.5827, 32.2672). The ground state is that of r²SCAN+rVV10 in VASP, at 600 eV on an 11×7×1 mesh, with 504 valence electrons. A Hubbard U − J of 2.8 eV on the d shell of Fe and 2.4 eV on the d shell of Ni is added, as calculated in VASP for this composition, chosen within the range tried to match HSE06's moment, and the structure is kept as it was relaxed, without a U and with the relaxation's own spins. That relaxation ended with no gap. The spins are in the lowest collinear order that was found for a cell of 48 atoms, with opposed sublattices.

```
       N       E                     dE             d eps       ncg     rms          rms(c)
DAV:   1     0.198617778005E+05    0.19862E+05   -0.17836E+05 60008   0.532E+03
DAV:   2     0.770825068720E+04   -0.12154E+05   -0.11029E+05 56064   0.210E+03
DAV:   3     0.198446827311E+04   -0.57238E+04   -0.54189E+04 70704   0.128E+03
DAV:   4     0.171731817314E+03   -0.18127E+04   -0.16950E+04 87688   0.982E+02
DAV:   5    -0.359868248483E+03   -0.53160E+03   -0.46379E+03 90512   0.670E+02
DAV:   6    -0.577670301425E+03   -0.21780E+03   -0.19306E+03 91760   0.454E+02    0.779E+01
DAV:   7    -0.449518495075E+03    0.12815E+03   -0.10257E+03 92152   0.423E+02    0.453E+01
DAV:   8    -0.468927983448E+03   -0.19409E+02   -0.37492E+02 91904   0.257E+02    0.271E+01
DAV:   9    -0.475310036813E+03   -0.63821E+01   -0.16004E+02 91744   0.167E+02    0.229E+01
DAV:  10    -0.482218070330E+03   -0.69080E+01   -0.75591E+01 91328   0.945E+01    0.189E+01
DAV:  11    -0.484751777055E+03   -0.25337E+01   -0.24148E+01 91296   0.551E+01    0.180E+01
DAV:  12    -0.485818753373E+03   -0.10670E+01   -0.10136E+01 90480   0.335E+01    0.125E+01
DAV:  13    -0.486503363559E+03   -0.68461E+00   -0.55395E+00 84072   0.355E+01    0.397E+00
DAV:  14    -0.486748004606E+03   -0.24464E+00   -0.25128E+00 92352   0.174E+01    0.247E+00
DAV:  15    -0.486859129448E+03   -0.11112E+00   -0.10657E+00 91752   0.886E+00    0.214E+00
DAV:  16    -0.486905732943E+03   -0.46603E-01   -0.47899E-01 92288   0.657E+00    0.112E+00
DAV:  17    -0.486920110195E+03   -0.14377E-01   -0.19276E-01 91120   0.439E+00    0.867E-01
DAV:  18    -0.486929417613E+03   -0.93074E-02   -0.10243E-01 90088   0.301E+00    0.391E-01
DAV:  19    -0.486933564594E+03   -0.41470E-02   -0.51270E-02 92312   0.168E+00    0.267E-01
DAV:  20    -0.486935935119E+03   -0.23705E-02   -0.24602E-02 90592   0.130E+00    0.205E-01
DAV:  21    -0.486936977617E+03   -0.10425E-02   -0.11524E-02 84944   0.929E-01    0.122E-01
DAV:  22    -0.486937529985E+03   -0.55237E-03   -0.59541E-03 80312   0.526E-01    0.960E-02
DAV:  23    -0.486937835765E+03   -0.30578E-03   -0.28472E-03 74144   0.417E-01    0.702E-02
DAV:  24    -0.486937932522E+03   -0.96757E-04   -0.14517E-03 64704   0.297E-01    0.370E-02
DAV:  25    -0.486937994054E+03   -0.61532E-04   -0.74347E-04 59736   0.232E-01    0.295E-02
DAV:  26    -0.486938038578E+03   -0.44524E-04   -0.37269E-04 50640   0.146E-01    0.193E-02
DAV:  27    -0.486938053973E+03   -0.15395E-04   -0.20388E-04 46464   0.108E-01    0.139E-02
DAV:  28    -0.486938051115E+03    0.28576E-05   -0.10705E-04 41800   0.899E-02
   1 F= -.48693805E+03 E0= -.48693801E+03  d E =-.814635E-04  mag=    -0.0001
```

Its density was then held while many empty bands were found on other meshes. ε₂ is the sum of the squared dipoles of all the vertical transitions at each energy, broadened by Gaussians of 0.1 eV, since tetrahedra need too much memory in so large a cell. This treats electrons and holes as independent, so it has no excitons, no local fields and no transitions that need a phonon. These are the optical run's main settings.

```
ENCUT = 600
NBANDS = 402
ISMEAR = 0
SIGMA = 0.1
ISPIN = 2
LDAU = True
LDAUL = -1 2 2 -1
LDAUU = 0.0 2.8 2.4 0.0
METAGGA = R2SCAN
LUSE_VDW = True
BPARAM = 11.95
CPARAM = 0.0093
ICHARG = 11
LOPTICS = True
OMEGAMAX = 120
NEDOS = 12001
CSHIFT = 1e-06
```

#### Convergence

Both meshes are moved off Γ by half a step, along each axis that has more than one point. A point that lies right on a light band's edge gives that edge too much weight, and here the edge is at Γ.

On the 3×2×1 mesh VASP's real part begins with the static tensor:

```
  frequency dependent      REAL DIELECTRIC FUNCTION (independent particle, no local field effects) density-density
     E(ev)        X           Y           Z
    0.000000    6.988728    7.029920    6.627165
```

On the 4×3×1 mesh VASP's real part begins with the static tensor:

```
  frequency dependent      REAL DIELECTRIC FUNCTION (independent particle, no local field effects) density-density
     E(ev)        X           Y           Z
    0.000000    6.644671    7.273736    6.628771
```

| Mesh | Distinct points | Bands | Complete to (eV) | Least direct gap (eV) | ε₁(0) along x | Along y | Along z | Mean |
| --- | --- | --- | --- | --- | --- | --- | --- | --- |
| 3×2×1 | 3 | 416 | 22.87 | 1.009 | 6.985 | 7.025 | 6.623 | 6.878 |
| 4×3×1 | 6 | 416 | 22.27 | 0.961 | 6.642 | 7.269 | 6.625 | 6.845 |

A run is complete up to its top band's lowest level, measured from the valence top. VASP rounds the number of bands up to suit its processors, so two meshes can have unlike numbers. The finer mesh is the one used from here on. As a check, the static limit was also summed directly from the dipoles at the mesh's points, as ε = 1 + (8π e²/V) Σ w r²/ΔE, where r² is the squared dipole as a mean over x, y and z, with e² = 14.400 eV Å, V = 500.62 Å³ and w each point's weight with its spins. That gives 6.845, against 6.849 from VASP. Up to 20 eV, where both runs are complete, this sum is 6.710 on the coarser mesh and 6.676 on the finer. The table shows how this sum and the oscillator strengths build up with the transitions' energy.

| Up to (eV) | ε₁(0) so far | Electrons' worth of strength |
| --- | --- | --- |
| 1 | 1.014 | 0.01 |
| 2 | 1.979 | 0.79 |
| 3 | 2.697 | 2.44 |
| 4 | 3.406 | 5.67 |
| 5 | 4.326 | 12.44 |
| 6 | 4.862 | 18.23 |
| 7 | 5.214 | 23.58 |
| 8 | 5.466 | 28.67 |
| 10 | 5.774 | 37.62 |
| 12 | 5.995 | 47.36 |
| 14 | 6.197 | 59.80 |
| 16 | 6.398 | 76.08 |
| 18 | 6.564 | 93.52 |
| 20 | 6.676 | 108.12 |
| 22 | 6.742 | 118.63 |
| 24 | 6.785 | 126.83 |
| 26 | 6.808 | 131.92 |
| 28 | 6.819 | 134.73 |
| 30 | 6.823 | 136.03 |
| all | 6.845 | 162.22 |

A complete set of bands would give about the cell's 504 electrons, so 342 are missing, all in transitions above 22.27 eV. One electron's strength at the energy ΔE adds (4π e² ħ²/mV)/ΔE² = 2.75 eV²/ΔE² to the static permittivity. So the permittivity here is too low, by at most 342 × 2.75/22.27² = 1.90, and by less as far as those transitions lie higher.

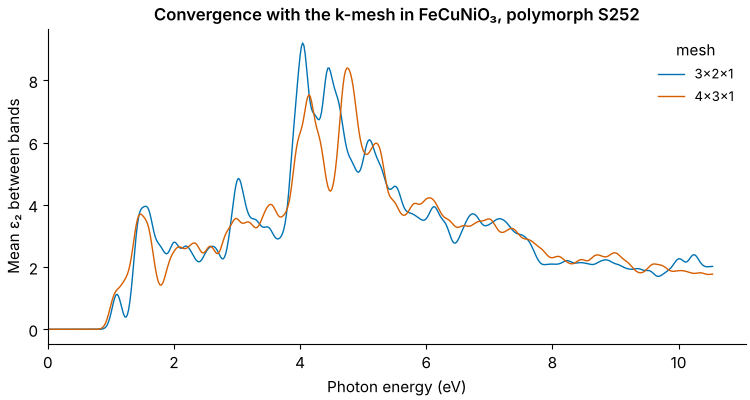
The mean ε₂ of transitions between bands on each k-mesh, as calculated, with no shift and no further smoothing.

#### The gap

The band edges were sought on the finer mesh and in a further run at the held density, at Γ and at the point of that mesh's least direct gap. These are VASP's levels in eV round the gap, where the edges and the least direct gap lie.

```
 spin component 1
 k-point     2 :       0.0000    0.0000    0.0000
  band No.  band energies     occupation
    251       5.8507      1.00000
    252       6.2387      1.00000
    253       6.7981      0.00000
    254       6.8886      0.00000
 spin component 2
 k-point     2 :       0.0000    0.0000    0.0000
  band No.  band energies     occupation
    251       5.8800      1.00000
    252       6.1966      1.00000
    253       6.7938      0.00000
    254       6.8151      0.00000
```

So r²SCAN+rVV10+U has the valence top at Γ, spin 1 and the conduction bottom at Γ, spin 2, and its gap is 6.7938 − 6.2387 = 0.555 eV. The least direct gap is 0.559 eV, at Γ, spin 1.

A semilocal functional tends to make gaps too narrow, so the levels were calculated again in the hybrid HSE06, with no U. A gap needs fewer k-points than a spectrum does. It was run at 500 eV on a 3×2×1 mesh, with the points of those edges added at no weight where the mesh lacks them. r²SCAN+U was run first with the same settings and no rVV10, to give the starting orbitals and a gap to compare with.

```
 spin component 1
 k-point     1 :       0.0000    0.0000    0.0000
  band No.  band energies     occupation
    251       5.8668      1.00000
    252       6.2346      1.00000
    253       6.8168      0.00000
    254       6.9130      0.00000
 k-point     2 :       0.3333    0.0000    0.0000
  band No.  band energies     occupation
    251       5.8790      1.00000
    252       6.3114      1.00000
    253       7.2241      0.00000
    254       7.2834      0.00000
 k-point     3 :       0.0000    0.5000    0.0000
  band No.  band energies     occupation
    251       5.2378      1.00000
    252       5.4458      1.00000
    253       6.8004      0.00000
    254       6.9067      0.00000
 k-point     4 :       0.3333    0.5000    0.0000
  band No.  band energies     occupation
    251       5.4191      1.00000
    252       5.4761      1.00000
    253       7.0518      0.00000
    254       7.0592      0.00000
 k-point     5 :      -0.3750    0.1667    0.0000
  band No.  band energies     occupation
    251       5.8452      1.00000
    252       6.1693      1.00000
    253       7.1511      0.00000
    254       7.2051      0.00000
 k-point     6 :       0.1250    0.5000    0.0000
  band No.  band energies     occupation
    251       5.2260      1.00000
    252       5.3431      1.00000
    253       6.9757      0.00000
    254       7.0648      0.00000
 spin component 2
 k-point     1 :       0.0000    0.0000    0.0000
  band No.  band energies     occupation
    251       5.8935      1.00000
    252       6.1938      1.00000
    253       6.8113      0.00000
    254       6.8329      0.00000
 k-point     2 :       0.3333    0.0000    0.0000
  band No.  band energies     occupation
    251       5.8721      1.00000
    252       6.2947      1.00000
    253       7.2200      0.00000
    254       7.2308      0.00000
 k-point     3 :       0.0000    0.5000    0.0000
  band No.  band energies     occupation
    251       5.2738      1.00000
    252       5.4775      1.00000
    253       6.7986      0.00000
    254       6.8131      0.00000
 k-point     4 :       0.3333    0.5000    0.0000
  band No.  band energies     occupation
    251       5.4150      1.00000
    252       5.4608      1.00000
    253       7.0825      0.00000
    254       7.0933      0.00000
 k-point     5 :      -0.3750    0.1667    0.0000
  band No.  band energies     occupation
    251       5.8804      1.00000
    252       6.1641      1.00000
    253       7.1826      0.00000
    254       7.2011      0.00000
 k-point     6 :       0.1250    0.5000    0.0000
  band No.  band energies     occupation
    251       5.2229      1.00000
    252       5.3587      1.00000
    253       6.9734      0.00000
    254       6.9848      0.00000
```

Its gap is 6.7986 − 6.3114 = 0.487 eV, and its least direct gap among these few points 0.582 eV. The hybrid then took these settings and cycles.

```
ENCUT = 500
NBANDS = 288
ISPIN = 2
GGA = PE
LHFCALC = True
HFSCREEN = 0.20787
PRECFOCK = Fast
```

```
       N       E                     dE             d eps       ncg     rms          rms(c)
DAV:   1    -0.401098973373E+03   -0.40110E+03   -0.49442E+00 11688   0.404E+01    0.344E+00
DAV:   2    -0.401229780794E+03   -0.13081E+00   -0.37353E+00 13632   0.234E+01    0.480E+00
DAV:   3    -0.401278451104E+03   -0.48670E-01   -0.58360E-01 13736   0.803E+00    0.421E+00
DAV:   4    -0.401282414500E+03   -0.39634E-02   -0.18670E-01 12232   0.351E+00    0.240E+00
DAV:   5    -0.401279218454E+03    0.31960E-02   -0.41719E-02 11128   0.211E+00    0.194E+00
DAV:   6    -0.401279159288E+03    0.59166E-04   -0.27259E-02 11208   0.132E+00    0.125E+00
DAV:   7    -0.401278375048E+03    0.78424E-03   -0.47397E-03  6256   0.106E+00    0.998E-01
DAV:   8    -0.401277711944E+03    0.66310E-03   -0.17261E-03  4584   0.597E-01    0.734E-01
DAV:   9    -0.401277342946E+03    0.36900E-03   -0.13735E-03  4256   0.553E-01
   1 F= -.40127734E+03 E0= -.40127734E+03  d E =-.125859E-81  mag=     0.0000
```

These are its levels at every point that was run.

```
 spin component 1
 k-point     1 :       0.0000    0.0000    0.0000
  band No.  band energies     occupation
    251       5.0948      1.00000
    252       5.5064      1.00000
    253       6.8318      0.00000
    254       6.9014      0.00000
 k-point     2 :       0.3333    0.0000    0.0000
  band No.  band energies     occupation
    251       5.1498      1.00000
    252       5.6229      1.00000
    253       7.2547      0.00000
    254       7.3195      0.00000
 k-point     3 :       0.0000    0.5000    0.0000
  band No.  band energies     occupation
    251       4.2451      1.00000
    252       4.4516      1.00000
    253       6.8236      0.00000
    254       6.9210      0.00000
 k-point     4 :       0.3333    0.5000    0.0000
  band No.  band energies     occupation
    251       4.5816      1.00000
    252       4.6066      1.00000
    253       7.0613      0.00000
    254       7.0692      0.00000
 k-point     5 :      -0.3750    0.1667    0.0000
  band No.  band energies     occupation
    251       5.0995      1.00000
    252       5.4771      1.00000
    253       7.1752      0.00000
    254       7.2300      0.00000
 k-point     6 :       0.1250    0.5000    0.0000
  band No.  band energies     occupation
    251       4.1970      1.00000
    252       4.3238      1.00000
    253       7.0058      0.00000
    254       7.0894      0.00000
 spin component 2
 k-point     1 :       0.0000    0.0000    0.0000
  band No.  band energies     occupation
    251       5.1132      1.00000
    252       5.4774      1.00000
    253       6.8351      0.00000
    254       6.8509      0.00000
 k-point     2 :       0.3333    0.0000    0.0000
  band No.  band energies     occupation
    251       5.1530      1.00000
    252       5.6301      1.00000
    253       7.2570      0.00000
    254       7.2608      0.00000
 k-point     3 :       0.0000    0.5000    0.0000
  band No.  band energies     occupation
    251       4.2355      1.00000
    252       4.4382      1.00000
    253       6.8294      0.00000
    254       6.8397      0.00000
 k-point     4 :       0.3333    0.5000    0.0000
  band No.  band energies     occupation
    251       4.5818      1.00000
    252       4.6298      1.00000
    253       7.0821      0.00000
    254       7.0927      0.00000
 k-point     5 :      -0.3750    0.1667    0.0000
  band No.  band energies     occupation
    251       5.1564      1.00000
    252       5.4948      1.00000
    253       7.1956      0.00000
    254       7.2322      0.00000
 k-point     6 :       0.1250    0.5000    0.0000
  band No.  band energies     occupation
    251       4.1573      1.00000
    252       4.2971      1.00000
    253       7.0107      0.00000
    254       7.0172      0.00000
```

The valence top lies at (0.333, 0, 0) in spin 2 and the conduction bottom at (0, 0.5, 0) in spin 1, so the gap is 6.8236 − 5.6301 = 1.194 eV. Among these points the least direct gap is 1.325 eV, at Γ. At the same settings the hybrid thus changes the gap by +0.706 eV. Those settings, with no rVV10, a lower cutoff and fewer points, take the gap from r²SCAN+rVV10+U's 0.555 to 0.487 eV, which no error bar here covers. Against the gap of the spectrum's own bands, HSE06's lies 1.1935 − 0.5551 = 0.6384 eV higher. Moving all their empty levels up by that puts their least direct gap at 0.559 + 0.638 = 1.20 eV.

These are the gaps within each spin, from the levels of those two runs.

| Spin | r²SCAN+U (eV) | HSE06 (eV) | Change |
| --- | --- | --- | --- |
| 1 | 0.489 | 1.201 | +0.712 |
| 2 | 0.504 | 1.199 | +0.695 |

For an error bar both were run again on a 2×1×1 mesh. First r²SCAN+U, then HSE06:

```
 spin component 1
 k-point     2 :       0.5000    0.0000    0.0000
  band No.  band energies     occupation
    251       5.7115      1.00000
    252       6.4217      1.00000
    253       7.3770      0.00000
    254       7.3945      0.00000
 spin component 1
 k-point     1 :       0.0000    0.0000    0.0000
  band No.  band energies     occupation
    251       5.9111      1.00000
    252       6.2779      1.00000
    253       6.9710      0.00000
    254       7.0084      0.00000
```

```
 spin component 1
 k-point     2 :       0.5000    0.0000    0.0000
  band No.  band energies     occupation
    251       4.7580      1.00000
    252       5.6844      1.00000
    253       7.4285      0.00000
    254       7.4727      0.00000
 spin component 2
 k-point     1 :       0.0000    0.0000    0.0000
  band No.  band energies     occupation
    251       5.1001      1.00000
    252       5.4006      1.00000
    253       6.9416      0.00000
    254       7.0543      0.00000
```

Here the gaps are 6.9710 − 6.4217 = 0.549 eV and 6.9416 − 5.6844 = 1.257 eV, so the hybrid's change is +0.708 eV. HSE06's gaps on the two meshes differ by |1.1935 − 1.2572| = 0.0637 eV.

r²SCAN+U was also run with spinors and spin–orbit coupling, self-consistently on a 4×3×1 mesh with the points of those edges added, and with the spins along z. These are the edges without the coupling, and then with it, where each level holds one electron.

```
 spin component 1
 k-point     3 :       0.5000    0.0000    0.0000
  band No.  band energies     occupation
    251       5.6726      1.00000
    252       6.3975      1.00000
    253       7.2279      0.00000
    254       7.2947      0.00000
 spin component 1
 k-point     4 :       0.0000    0.3333    0.0000
  band No.  band energies     occupation
    251       5.2830      1.00000
    252       5.4694      1.00000
    253       6.8098      0.00000
    254       6.9204      0.00000
```

```
 k-point     3 :       0.5000    0.0000    0.0000
  band No.  band energies     occupation
    501       5.6614      1.00000
    502       5.6851      1.00000
    503       6.3842      1.00000
    504       6.4040      1.00000
    505       7.2283      0.00000
    506       7.2287      0.00000
    507       7.2435      0.00000
    508       7.2946      0.00000
 k-point     5 :       0.0000    0.3333    0.0000
  band No.  band energies     occupation
    501       5.2894      1.00000
    502       5.2933      1.00000
    503       5.4735      1.00000
    504       5.4894      1.00000
    505       6.8102      0.00000
    506       6.8116      0.00000
    507       6.8281      0.00000
    508       6.9174      0.00000
```

The gap goes from 6.8098 − 6.3975 = 0.412 eV to 6.8102 − 6.4040 = 0.406 eV, a change of -0.006 eV. That change isn't used, since the run without the coupling has another gap than the spectrum's. The spectrum below leaves the coupling out.

#### Which transitions are allowed

A transition's oscillator strength along an axis is f = ΔE |r|² / (ħ²/2m), with r the dipole between its two states, read from VASP's file WAVEDER. It is added up over degenerate levels, for one spin. ħ²/2m is 3.810 eV Å². Here and below, physical constants are CODATA's. V1 is the highest filled band and C1 the lowest empty one. Here a transition counts as allowed if f reaches 0.05 along some axis, as forbidden if it stays under 0.001, and as weak in between. These are the lowest at the points of the further run, among those from at most the 11 highest filled bands to at most the 7 lowest empty ones, with r²SCAN+rVV10+U's own energies.

At (-0.375, 0.167, 0):

| ΔE (eV) | Spin | From | To | r² along x, y, z (Å²) | f along x | f along y | f along z | Kind |
| --- | --- | --- | --- | --- | --- | --- | --- | --- |
| 0.961 | 1 | V1 (Cu d 72% and O p 13%) | C1 (Fe d 85%) | 0.0000, 0.0000, 0.0000 | 0.0000 | 0.0000 | 0.0000 | forbidden |
| 0.998 | 2 | V1 (Cu d 73% and O p 12%) | C1 (Fe d 84%) | 0.1214, 0.0791, 0.1475 | 0.0318 | 0.0207 | 0.0387 | weak |
| 1.008 | 1 | V1 (Cu d 72% and O p 13%) | C2 (Fe d 88%) | 0.0060, 0.0025, 0.0033 | 0.0016 | 0.0006 | 0.0009 | weak |
| 1.010 | 2 | V1 (Cu d 73% and O p 12%) | C2 (Fe d 88%) | 0.0002, 0.0001, 0.0003 | 0.0000 | 0.0000 | 0.0001 | forbidden |
| 1.020 | 2 | V1 (Cu d 73% and O p 12%) | C3 (Fe d 88%) | 0.0002, 0.0001, 0.0006 | 0.0001 | 0.0000 | 0.0001 | forbidden |
| 1.049 | 1 | V1 (Cu d 72% and O p 13%) | C3 (Fe d 85%) | 0.3070, 0.4561, 0.1955 | 0.0845 | 0.1256 | 0.0539 | allowed |
| 1.145 | 1 | V1 (Cu d 72% and O p 13%) | C4 (Fe d 86%) | 0.0018, 0.0017, 0.0054 | 0.0005 | 0.0005 | 0.0016 | weak |
| 1.145 | 2 | V1 (Cu d 73% and O p 12%) | C4 (Fe d 86%) | 0.0001, 0.0003, 0.0007 | 0.0000 | 0.0001 | 0.0002 | forbidden |
| 1.159 | 2 | V1 (Cu d 73% and O p 12%) | C5 (Fe d 86%) | 0.0010, 0.0015, 0.0032 | 0.0003 | 0.0004 | 0.0010 | forbidden |
| 1.184 | 1 | V1 (Cu d 72% and O p 13%) | C5 (Fe d 91%) | 0.0000, 0.0000, 0.0000 | 0.0000 | 0.0000 | 0.0000 | forbidden |
| 1.197 | 2 | V1 (Cu d 73% and O p 12%) | C6 (Fe d 90%) | 0.1085, 0.1256, 0.1249 | 0.0341 | 0.0395 | 0.0393 | weak |
| 1.259 | 1 | V1 (Cu d 72% and O p 13%) | C6 (Fe d 87%) | 0.0322, 0.0313, 0.0440 | 0.0106 | 0.0103 | 0.0146 | weak |

At Γ:

| ΔE (eV) | Spin | From | To | r² along x, y, z (Å²) | f along x | f along y | f along z | Kind |
| --- | --- | --- | --- | --- | --- | --- | --- | --- |
| 0.559 | 1 | V1 (Cu d 72% and O p 12%) | C1 (Fe d 84%) | 0.0022, 0.0002, 0.0010 | 0.0003 | 0.0000 | 0.0001 | forbidden |
| 0.597 | 2 | V1 (Cu d 78% and O p 10%) | C1 (Fe d 85%) | 0.0018, 0.0046, 0.0002 | 0.0003 | 0.0007 | 0.0000 | forbidden |
| 0.619 | 2 | V1 (Cu d 78% and O p 10%) | C2 (Fe d 84%) | 0.0025, 0.0021, 0.0022 | 0.0004 | 0.0003 | 0.0003 | forbidden |
| 0.650 | 1 | V1 (Cu d 72% and O p 12%) | C2 (Fe d 80%) | 0.0000, 0.0035, 0.0020 | 0.0000 | 0.0006 | 0.0003 | forbidden |
| 0.674 | 1 | V1 (Cu d 72% and O p 12%) | C3 (Fe d 79% and Cu d 11%) | 0.0001, 1.2789, 0.4603 | 0.0000 | 0.2264 | 0.0815 | allowed |
| 0.716 | 2 | V1 (Cu d 78% and O p 10%) | C3 (Fe d 76% and Cu d 14%) | 0.0015, 2.1104, 0.7929 | 0.0003 | 0.3964 | 0.1489 | allowed |
| 0.817 | 1 | V1 (Cu d 72% and O p 12%) | C4 (Fe d 99%) | 0.0000, 0.0000, 0.0000 | 0.0000 | 0.0000 | 0.0000 | forbidden |
| 0.827 | 1 | V1 (Cu d 72% and O p 12%) | C5 (Fe d 99%) | 0.0000, 0.0000, 0.0000 | 0.0000 | 0.0000 | 0.0000 | forbidden |
| 0.895 | 2 | V1 (Cu d 78% and O p 10%) | C4 (Fe d 99%) | 0.1994, 0.0021, 0.0006 | 0.0468 | 0.0005 | 0.0001 | weak |
| 0.905 | 2 | V1 (Cu d 78% and O p 10%) | C5 (Fe d 99%) | 0.0039, 0.1844, 0.0014 | 0.0009 | 0.0438 | 0.0003 | weak |
| 0.914 | 2 | V2 (Cu d 72% and O p 13%) | C1 (Fe d 85%) | 0.0000, 0.0327, 0.0130 | 0.0000 | 0.0078 | 0.0031 | weak |
| 0.935 | 2 | V2 (Cu d 72% and O p 13%) | C2 (Fe d 84%) | 0.0000, 0.6198, 0.2390 | 0.0000 | 0.1521 | 0.0587 | allowed |

The lowest transition, at Γ, goes from Cu d 72% and O p 12% to Fe d 84%. It is forbidden. The lowest allowed one at the points listed lies 0.115 eV higher, at Γ.

#### The spectrum

These are rows of VASP's imaginary part, every 0.1 eV and then every 0.5, on the 4×3×1 mesh, from just under the gap, before any shift.

```
  frequency dependent IMAGINARY DIELECTRIC FUNCTION (independent particle, no local field effects) density-density
     E(ev)      X         Y         Z
    0.300000    0.000000    0.000000    0.000000
    0.400000    0.000000    0.000000    0.000000
    0.500000    0.000000    0.000000    0.000000
    0.600000    0.000000    0.000000    0.000000
    0.700000    0.000023    0.000016    0.000027
    0.800000    0.004019    0.003228    0.004669
    0.900000    0.114864    0.117226    0.129233
    1.000000    0.586219    0.922436    0.702253
    1.100000    0.690775    2.066974    1.184099
    1.200000    0.726780    2.352512    1.522076
    1.300000    1.648036    2.601726    1.999848
    1.400000    3.087557    3.496194    3.644154
    1.500000    3.516945    3.853654    3.682031
    1.600000    3.745250    3.402978    2.423590
    1.700000    2.504963    2.124322    1.390235
    1.800000    1.750895    1.429791    1.113109
    1.900000    1.918801    2.503336    1.557028
    2.000000    2.155979    2.834045    2.440235
    2.100000    2.543530    2.467461    2.958748
    2.200000    2.480087    2.685284    2.657955
    2.300000    2.569429    2.576337    3.148712
    2.400000    2.397793    1.986207    3.392230
    2.500000    1.792018    2.155843    3.579732
    2.600000    1.982004    2.755923    3.213664
    2.700000    2.406187    2.400853    2.494940
    2.800000    3.436638    3.388215    2.137545
    2.900000    3.540211    4.564322    1.915901
    3.000000    3.761293    4.515374    2.263537
    3.100000    3.746192    3.314766    3.199702
    3.200000    3.170220    3.296233    3.814786
    3.300000    2.940955    3.191066    3.651841
    3.400000    3.138001    3.680597    3.945318
    3.500000    3.133702    3.915631    4.911672
    3.600000    3.177755    3.467389    4.922332
    3.700000    3.037508    3.612918    4.217833
    3.800000    3.045094    4.029280    4.610985
    3.900000    4.225673    5.968375    5.276884
    4.000000    5.072606    9.033673    4.827900
    4.100000    5.480459   12.295440    4.196310
    4.200000    5.228742   11.988495    4.207714
    4.300000    5.105850    9.753855    3.839248
    4.400000    4.083874    7.350432    3.561099
    4.500000    3.750331    5.833100    3.791079
    4.600000    6.902312    6.748242    4.152620
    4.700000   12.426677    7.665056    4.319212
    4.800000   12.217955    7.653708    4.763328
    4.900000    9.086635    6.670415    4.854367
    5.000000    6.772706    5.732353    4.824887
    5.100000    6.462691    5.788100    4.891604
    5.200000    6.555785    6.542774    4.811782
    5.300000    6.309871    5.742704    4.408562
    5.400000    5.181491    4.394951    3.628659
    5.500000    4.750426    3.954383    3.525360
    5.600000    3.833600    3.840689    3.450412
    5.700000    3.524029    4.259691    3.476574
    5.800000    3.767850    4.506667    3.851069
    5.900000    3.837963    4.288411    3.952822
    6.000000    3.946887    4.292111    4.335240
    6.100000    3.782792    4.160230    4.601853
    6.200000    3.522077    3.680443    4.375301
    6.300000    3.293450    3.464662    4.003551
    6.400000    2.947326    3.324422    4.002503
    6.500000    2.685850    2.840766    4.275725
    6.600000    2.646654    2.689895    4.666359
    6.700000    2.715438    3.036257    4.208236
    6.800000    3.116477    3.473814    3.750282
    6.900000    3.395374    3.556826    3.543230
    7.000000    3.664424    3.477722    3.507140
    7.100000    3.555300    3.043916    3.294148
    7.200000    3.354903    2.828438    3.135777
    7.300000    3.289962    3.199723    3.156620
    7.400000    3.150989    3.230081    3.254748
    7.500000    2.870569    2.725160    3.307916
    7.600000    2.479800    2.513762    3.684461
    7.700000    2.240144    2.425516    3.711594
    7.800000    2.401407    2.154398    3.320732
    7.900000    2.511417    1.878590    2.865840
    8.000000    2.380360    1.760534    2.738523
    8.100000    2.196381    1.835170    3.007844
    8.200000    2.053977    1.748473    2.835344
    8.300000    1.868984    1.653968    2.792032
    8.400000    1.819157    1.839124    2.924483
    8.500000    1.898188    1.895899    2.872530
    8.600000    1.775118    2.080927    2.886443
    8.700000    1.870663    2.225968    3.086121
    8.800000    1.825493    2.121205    3.037369
    8.900000    1.926556    2.126565    3.055256
    9.000000    2.217870    2.105137    3.067214
    9.100000    2.353242    1.829902    2.743817
    9.200000    2.133351    1.789419    2.504683
    9.300000    1.891608    1.528482    2.324790
    9.400000    1.725221    1.524449    2.200380
    9.500000    1.744950    1.876198    2.188979
    9.600000    1.944253    2.117333    2.231353
    9.700000    1.953284    1.997820    2.287452
    9.800000    1.846461    1.758861    2.317438
    9.900000    1.696035    1.647654    2.253807
   10.000000    1.696185    1.753219    2.206308
   10.100000    1.575215    1.722012    2.294365
   10.200000    1.511759    1.775493    2.154592
   10.300000    1.610987    1.915467    1.907636
   10.400000    1.795446    1.744894    1.833525
   10.500000    1.938095    1.564379    1.788694
   11.000000    1.935927    1.794111    2.152432
   11.500000    1.866758    1.817392    2.446942
   12.000000    2.061902    1.790817    2.601830
   12.500000    1.926193    1.798527    2.088306
   13.000000    1.657201    1.708180    1.855268
   13.500000    1.983928    2.200276    1.943679
   14.000000    2.627195    2.625940    2.618053
   14.500000    2.376739    2.340991    2.417313
   15.000000    2.274230    2.401403    2.261208
   15.500000    2.278477    2.417443    2.218257
   16.000000    2.080813    2.060960    2.202343
   16.500000    2.164956    2.252815    2.196871
   17.000000    2.180050    2.213634    2.415539
   17.500000    2.354556    2.456186    2.174340
   18.000000    2.112799    2.057498    1.922550
   18.500000    2.095725    1.929697    1.669530
   19.000000    1.793917    1.835219    1.642361
   19.500000    1.375498    1.625695    1.332458
   20.000000    1.283209    1.410836    1.206250
   20.500000    1.174059    1.096599    1.142453
   21.000000    1.141352    1.048030    1.048757
   21.500000    1.063674    0.960281    0.988740
   22.000000    0.956562    0.950581    0.928304
```

Every transition under 30 eV was moved up by the 0.638 eV that brings the gap to HSE06's, with its dipole kept, and ε₁ was found again. That takes the mean static permittivity from 6.85 to 6.00, with principal values from 5.81 to 6.34.

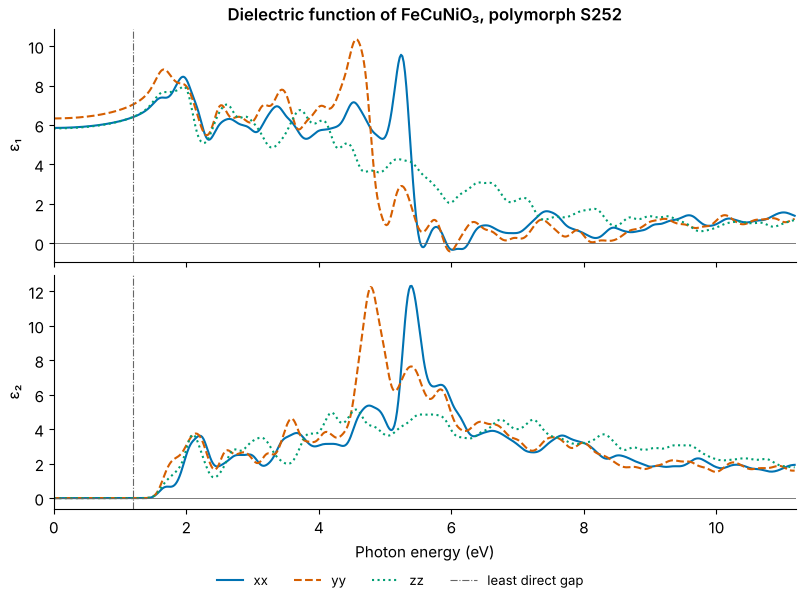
The real (top) and imaginary (bottom) diagonal parts of the dielectric tensor from independent transitions in r²SCAN+rVV10+U, moved up by 0.64 eV to HSE06's gap, smoothed by 0.05 eV.

The table gives the tensor that results, in the axes above, each value as a mean over 0.02 eV. The complex index is n + ik = √ε, the absorption coefficient is α = 4πk/λ, and the reflectance face on is |(√ε − 1)/(√ε + 1)|². In the table n, k and α are those of the mean of the tensor's diagonal, and R is the mean over its three principal polarisations.

| Energy (eV) | ε₁ xx | ε₁ yy | ε₁ zz | ε₁ xy | ε₁ xz | ε₁ yz | ε₂ xx | ε₂ yy | ε₂ zz | ε₂ xy | ε₂ xz | ε₂ yz | n | k | α (1/µm) | R (%) |
| --- | --- | --- | --- | --- | --- | --- | --- | --- | --- | --- | --- | --- | --- | --- | --- | --- |
| 0.0 | 5.85 | 6.33 | 5.82 | 0.01 | 0.01 | -0.08 | 0.00 | 0.00 | 0.00 | 0.00 | 0.00 | 0.00 | 2.450 | 0.000 | 0.00 | 17.7 |
| 0.2 | 5.86 | 6.35 | 5.84 | 0.01 | 0.01 | -0.08 | 0.00 | 0.00 | 0.00 | 0.00 | 0.00 | 0.00 | 2.453 | 0.000 | 0.00 | 17.7 |
| 0.3 | 5.88 | 6.36 | 5.85 | 0.01 | 0.01 | -0.08 | 0.00 | 0.00 | 0.00 | 0.00 | 0.00 | 0.00 | 2.456 | 0.000 | 0.00 | 17.7 |
| 0.4 | 5.90 | 6.39 | 5.87 | 0.01 | 0.01 | -0.08 | 0.00 | 0.00 | 0.00 | 0.00 | 0.00 | 0.00 | 2.460 | 0.000 | 0.00 | 17.8 |
| 0.5 | 5.93 | 6.42 | 5.90 | 0.01 | 0.01 | -0.08 | 0.00 | 0.00 | 0.00 | 0.00 | 0.00 | 0.00 | 2.467 | 0.000 | 0.00 | 17.9 |
| 0.6 | 5.96 | 6.47 | 5.94 | 0.01 | 0.01 | -0.08 | 0.00 | 0.00 | 0.00 | 0.00 | 0.00 | 0.00 | 2.474 | 0.000 | 0.00 | 18.0 |
| 0.7 | 6.00 | 6.52 | 5.98 | 0.01 | 0.02 | -0.08 | 0.00 | 0.00 | 0.00 | 0.00 | 0.00 | 0.00 | 2.484 | 0.000 | 0.00 | 18.1 |
| 0.8 | 6.06 | 6.59 | 6.04 | 0.01 | 0.02 | -0.09 | 0.00 | 0.00 | 0.00 | 0.00 | 0.00 | 0.00 | 2.496 | 0.000 | 0.00 | 18.3 |
| 0.9 | 6.12 | 6.67 | 6.10 | 0.01 | 0.02 | -0.09 | 0.00 | 0.00 | 0.00 | 0.00 | 0.00 | 0.00 | 2.509 | 0.000 | 0.00 | 18.5 |
| 1.0 | 6.19 | 6.77 | 6.19 | 0.01 | 0.02 | -0.09 | 0.00 | 0.00 | 0.00 | 0.00 | 0.00 | 0.00 | 2.526 | 0.000 | 0.00 | 18.7 |
| 1.1 | 6.29 | 6.89 | 6.28 | 0.01 | 0.03 | -0.10 | 0.00 | 0.00 | 0.00 | 0.00 | 0.00 | 0.00 | 2.547 | 0.000 | 0.00 | 19.0 |
| 1.2 | 6.40 | 7.04 | 6.41 | 0.02 | 0.03 | -0.11 | 0.00 | 0.00 | 0.00 | 0.00 | 0.00 | 0.00 | 2.572 | 0.000 | 0.00 | 19.4 |
| 1.3 | 6.55 | 7.24 | 6.57 | 0.02 | 0.04 | -0.12 | 0.00 | 0.00 | 0.00 | 0.00 | 0.00 | 0.00 | 2.605 | 0.000 | 0.00 | 19.8 |
| 1.4 | 6.74 | 7.52 | 6.79 | 0.02 | 0.06 | -0.14 | 0.00 | 0.00 | 0.00 | 0.00 | 0.00 | 0.00 | 2.649 | 0.000 | 0.00 | 20.4 |
| 1.5 | 7.07 | 8.00 | 7.17 | 0.03 | 0.11 | -0.22 | 0.05 | 0.04 | 0.05 | 0.00 | 0.02 | -0.04 | 2.723 | 0.009 | 0.13 | 21.4 |
| 1.6 | 7.44 | 8.75 | 7.66 | 0.04 | 0.15 | -0.20 | 0.42 | 0.55 | 0.47 | 0.03 | 0.13 | -0.31 | 2.821 | 0.086 | 1.39 | 22.7 |
| 1.7 | 7.32 | 8.84 | 7.66 | -0.01 | -0.01 | 0.39 | 0.73 | 1.70 | 1.05 | 0.03 | 0.27 | -0.27 | 2.825 | 0.206 | 3.54 | 23.0 |
| 1.8 | 7.66 | 8.30 | 7.70 | 0.01 | -0.16 | 0.28 | 0.60 | 2.27 | 1.37 | 0.00 | 0.10 | 0.58 | 2.819 | 0.251 | 4.57 | 23.1 |
| 1.9 | 8.40 | 8.08 | 7.79 | -0.01 | -0.06 | -0.62 | 1.18 | 2.42 | 1.72 | 0.01 | 0.02 | 0.50 | 2.861 | 0.310 | 5.97 | 23.8 |
| 2.0 | 8.48 | 8.07 | 8.11 | 0.00 | -0.06 | -0.60 | 2.60 | 3.06 | 2.81 | -0.05 | 0.12 | -0.31 | 2.908 | 0.485 | 9.84 | 25.0 |
| 2.1 | 7.39 | 7.28 | 6.46 | 0.08 | -0.16 | -0.05 | 3.35 | 3.77 | 3.99 | -0.01 | 0.01 | -0.09 | 2.739 | 0.676 | 14.38 | 24.1 |
| 2.2 | 6.58 | 6.11 | 5.12 | 0.05 | -0.06 | -0.58 | 3.78 | 3.74 | 2.95 | 0.02 | -0.01 | -0.06 | 2.532 | 0.689 | 15.35 | 21.7 |
| 2.3 | 5.13 | 5.29 | 5.03 | 0.03 | -0.09 | -0.31 | 3.11 | 2.70 | 1.81 | 0.05 | 0.02 | -0.53 | 2.334 | 0.544 | 12.68 | 18.2 |
| 2.4 | 5.40 | 5.93 | 5.86 | 0.02 | -0.14 | -0.05 | 1.87 | 1.51 | 1.07 | 0.02 | -0.02 | -0.40 | 2.413 | 0.307 | 7.47 | 17.9 |
| 2.5 | 6.10 | 7.19 | 6.70 | 0.06 | -0.08 | -0.04 | 1.84 | 1.94 | 1.40 | 0.02 | -0.13 | -0.34 | 2.602 | 0.331 | 8.40 | 20.5 |
| 2.6 | 6.29 | 6.68 | 7.15 | 0.05 | 0.01 | -0.01 | 2.07 | 2.97 | 2.04 | 0.09 | -0.05 | -0.33 | 2.628 | 0.449 | 11.83 | 21.4 |
| 2.7 | 6.31 | 6.27 | 6.72 | -0.01 | -0.04 | 0.03 | 2.45 | 2.52 | 2.95 | 0.08 | -0.06 | -0.41 | 2.587 | 0.510 | 13.96 | 21.2 |
| 2.8 | 6.02 | 6.48 | 6.26 | -0.03 | 0.03 | 0.31 | 2.51 | 2.59 | 2.67 | 0.06 | -0.10 | -0.41 | 2.552 | 0.508 | 14.42 | 20.8 |
| 2.9 | 5.97 | 6.20 | 6.51 | -0.03 | 0.07 | 0.38 | 2.50 | 2.70 | 2.93 | 0.04 | -0.02 | -0.01 | 2.552 | 0.531 | 15.60 | 20.8 |
| 3.0 | 5.69 | 6.05 | 6.15 | -0.02 | 0.05 | 0.10 | 2.58 | 2.25 | 3.34 | 0.03 | 0.02 | 0.02 | 2.502 | 0.544 | 16.55 | 20.3 |
| 3.1 | 5.63 | 6.80 | 5.77 | -0.02 | 0.03 | 0.20 | 1.94 | 1.90 | 3.53 | 0.05 | 0.05 | 0.03 | 2.511 | 0.489 | 15.35 | 20.2 |
| 3.2 | 6.34 | 7.08 | 5.08 | -0.07 | -0.04 | -0.06 | 1.86 | 2.68 | 3.44 | 0.05 | 0.06 | 0.28 | 2.538 | 0.524 | 17.00 | 20.9 |
| 3.3 | 6.82 | 6.90 | 4.76 | -0.10 | -0.05 | -0.39 | 2.21 | 2.46 | 2.74 | -0.03 | 0.02 | -0.06 | 2.530 | 0.488 | 16.32 | 20.4 |
| 3.4 | 7.03 | 7.84 | 5.11 | 0.00 | -0.05 | -0.17 | 3.10 | 2.82 | 2.23 | -0.11 | 0.01 | -0.43 | 2.631 | 0.516 | 17.79 | 21.6 |
| 3.5 | 6.42 | 7.74 | 5.53 | 0.06 | -0.08 | 0.16 | 3.54 | 4.13 | 1.97 | 0.01 | -0.03 | -0.35 | 2.633 | 0.610 | 21.63 | 22.2 |
| 3.6 | 6.17 | 6.45 | 6.29 | 0.00 | -0.01 | 0.19 | 3.70 | 4.87 | 2.04 | -0.03 | -0.09 | -0.21 | 2.601 | 0.681 | 24.83 | 22.7 |
| 3.7 | 5.58 | 5.56 | 6.86 | 0.09 | 0.04 | 0.21 | 3.83 | 3.70 | 2.78 | 0.00 | -0.01 | -0.11 | 2.541 | 0.676 | 25.35 | 22.0 |
| 3.8 | 5.23 | 6.20 | 6.53 | 0.05 | 0.00 | 0.16 | 3.34 | 3.27 | 3.74 | 0.09 | 0.03 | -0.03 | 2.539 | 0.679 | 26.15 | 21.8 |
| 3.9 | 5.44 | 6.43 | 6.00 | -0.03 | -0.07 | 0.05 | 2.98 | 3.23 | 3.73 | 0.06 | 0.00 | -0.09 | 2.527 | 0.655 | 25.89 | 21.4 |
| 4.0 | 5.75 | 7.02 | 6.17 | 0.00 | -0.03 | 0.22 | 3.05 | 3.40 | 3.75 | 0.05 | -0.05 | -0.15 | 2.597 | 0.655 | 26.54 | 22.3 |
| 4.1 | 5.74 | 6.89 | 6.31 | -0.05 | 0.00 | 0.21 | 3.16 | 3.96 | 4.47 | 0.08 | -0.01 | 0.02 | 2.619 | 0.738 | 30.66 | 23.2 |
| 4.2 | 5.85 | 6.79 | 5.27 | -0.10 | -0.04 | 0.18 | 3.15 | 3.63 | 5.17 | 0.00 | 0.01 | -0.05 | 2.564 | 0.777 | 33.09 | 23.2 |
| 4.3 | 5.92 | 7.60 | 4.68 | -0.03 | -0.09 | 0.32 | 3.11 | 3.45 | 4.37 | -0.06 | -0.05 | 0.11 | 2.563 | 0.710 | 30.95 | 22.6 |
| 4.4 | 6.45 | 8.48 | 5.13 | 0.05 | -0.03 | 0.13 | 2.95 | 3.87 | 4.36 | -0.02 | -0.12 | 0.32 | 2.678 | 0.696 | 31.04 | 23.7 |
| 4.5 | 7.29 | 10.11 | 4.96 | 0.03 | 0.04 | -0.05 | 3.71 | 4.89 | 5.05 | 0.10 | -0.11 | 0.25 | 2.845 | 0.800 | 36.48 | 26.4 |
| 4.6 | 6.92 | 10.40 | 3.89 | -0.14 | 0.07 | -0.13 | 4.87 | 8.06 | 5.18 | 0.05 | -0.08 | 0.24 | 2.861 | 1.055 | 49.18 | 28.4 |
| 4.7 | 6.38 | 9.18 | 3.56 | -0.06 | 0.08 | -0.35 | 5.33 | 10.85 | 4.35 | -0.07 | -0.02 | 0.18 | 2.804 | 1.220 | 58.12 | 28.6 |
| 4.8 | 5.64 | 4.63 | 3.74 | 0.03 | 0.05 | -0.41 | 5.35 | 12.89 | 4.20 | -0.09 | 0.00 | -0.21 | 2.597 | 1.440 | 70.06 | 29.5 |
| 4.9 | 5.44 | 1.86 | 3.54 | 0.09 | 0.04 | -0.07 | 5.19 | 10.27 | 4.02 | 0.09 | -0.01 | -0.34 | 2.350 | 1.381 | 68.60 | 28.3 |
| 5.0 | 5.17 | 0.69 | 3.73 | -0.09 | 0.06 | 0.03 | 4.53 | 8.50 | 3.61 | 0.07 | -0.01 | -0.14 | 2.190 | 1.266 | 64.18 | 26.7 |
| 5.1 | 6.54 | 1.45 | 4.17 | -0.07 | 0.07 | -0.10 | 3.68 | 6.09 | 3.64 | -0.02 | 0.01 | -0.16 | 2.246 | 0.996 | 51.48 | 24.2 |
| 5.2 | 9.48 | 2.94 | 4.30 | -0.03 | 0.08 | 0.04 | 5.08 | 6.35 | 4.05 | -0.02 | 0.03 | -0.29 | 2.566 | 1.005 | 52.97 | 26.4 |
| 5.3 | 9.42 | 2.87 | 4.18 | -0.05 | 0.05 | 0.09 | 10.75 | 7.35 | 4.26 | -0.03 | 0.11 | -0.13 | 2.716 | 1.373 | 73.74 | 30.3 |
| 5.4 | 3.84 | 1.84 | 4.16 | -0.01 | -0.03 | 0.02 | 12.87 | 7.74 | 4.56 | -0.03 | 0.09 | -0.25 | 2.479 | 1.693 | 92.65 | 32.8 |
| 5.5 | 0.04 | 0.64 | 3.72 | -0.04 | -0.02 | 0.23 | 10.40 | 7.20 | 4.90 | -0.05 | 0.08 | -0.21 | 2.134 | 1.757 | 97.95 | 33.7 |
| 5.6 | -0.30 | 0.55 | 3.38 | 0.03 | -0.10 | 0.14 | 7.32 | 5.97 | 4.82 | -0.09 | 0.08 | -0.05 | 1.919 | 1.573 | 89.28 | 30.9 |
| 5.7 | 0.74 | 1.16 | 3.09 | 0.10 | -0.13 | 0.08 | 6.38 | 5.62 | 4.87 | -0.01 | -0.01 | -0.17 | 1.940 | 1.449 | 83.74 | 28.2 |
| 5.8 | 0.89 | 1.14 | 2.74 | 0.04 | -0.06 | 0.24 | 6.55 | 6.38 | 4.81 | 0.06 | -0.10 | -0.21 | 1.964 | 1.505 | 88.49 | 29.1 |
| 5.9 | 0.19 | -0.14 | 2.21 | -0.01 | 0.03 | 0.23 | 6.61 | 6.17 | 4.68 | 0.07 | -0.05 | -0.02 | 1.820 | 1.599 | 95.64 | 30.9 |
| 6.0 | -0.45 | -0.55 | 1.97 | -0.06 | -0.02 | 0.15 | 5.53 | 4.82 | 3.87 | 0.01 | 0.01 | -0.18 | 1.593 | 1.488 | 90.48 | 29.2 |
| 6.1 | -0.22 | 0.11 | 2.43 | 0.00 | -0.03 | 0.49 | 4.93 | 4.06 | 3.53 | -0.03 | -0.05 | -0.13 | 1.584 | 1.318 | 81.51 | 25.9 |
| 6.2 | -0.35 | 0.63 | 2.61 | 0.02 | 0.01 | 0.38 | 4.21 | 3.84 | 3.50 | 0.03 | -0.05 | 0.27 | 1.571 | 1.226 | 77.05 | 24.1 |
| 6.3 | 0.28 | 1.12 | 2.86 | -0.04 | 0.03 | 0.08 | 3.53 | 4.06 | 3.43 | 0.03 | -0.02 | 0.18 | 1.637 | 1.122 | 71.64 | 21.6 |
| 6.4 | 0.85 | 1.02 | 3.14 | -0.04 | 0.02 | 0.22 | 3.66 | 4.46 | 3.71 | -0.02 | 0.00 | -0.01 | 1.724 | 1.143 | 74.14 | 22.0 |
| 6.5 | 0.91 | 0.67 | 3.01 | -0.01 | -0.01 | 0.35 | 3.80 | 4.38 | 3.91 | -0.04 | 0.02 | 0.22 | 1.710 | 1.179 | 77.67 | 22.7 |
| 6.6 | 0.87 | 0.65 | 3.12 | 0.02 | -0.02 | 0.18 | 3.93 | 4.28 | 4.13 | -0.01 | -0.02 | 0.33 | 1.723 | 1.194 | 79.86 | 23.1 |
| 6.7 | 0.65 | 0.38 | 2.80 | 0.00 | 0.00 | 0.10 | 3.84 | 4.26 | 4.56 | 0.02 | -0.02 | 0.38 | 1.686 | 1.253 | 85.06 | 24.2 |
| 6.8 | 0.52 | 0.09 | 2.23 | 0.00 | 0.00 | -0.10 | 3.63 | 3.89 | 4.52 | 0.00 | 0.00 | 0.39 | 1.593 | 1.260 | 86.86 | 24.2 |
| 6.9 | 0.52 | 0.24 | 2.03 | 0.00 | -0.04 | -0.21 | 3.37 | 3.48 | 4.11 | 0.02 | 0.00 | 0.26 | 1.533 | 1.192 | 83.36 | 22.5 |
| 7.0 | 0.50 | 0.27 | 2.22 | -0.04 | -0.04 | -0.29 | 3.12 | 3.44 | 3.97 | 0.02 | -0.08 | 0.17 | 1.524 | 1.152 | 81.70 | 21.8 |
| 7.1 | 0.69 | 0.22 | 2.34 | -0.04 | 0.04 | -0.34 | 2.76 | 3.02 | 4.13 | -0.04 | -0.08 | -0.10 | 1.510 | 1.094 | 78.71 | 20.6 |
| 7.2 | 1.03 | 0.64 | 2.08 | 0.03 | 0.08 | 0.00 | 2.65 | 2.70 | 4.60 | -0.03 | -0.06 | -0.27 | 1.549 | 1.071 | 78.15 | 19.1 |
| 7.3 | 1.35 | 1.15 | 1.34 | 0.01 | 0.10 | 0.18 | 2.65 | 2.84 | 4.44 | 0.01 | 0.02 | 0.03 | 1.554 | 1.066 | 78.85 | 18.6 |
| 7.4 | 1.65 | 1.22 | 1.16 | 0.00 | 0.02 | -0.03 | 2.95 | 3.35 | 3.89 | 0.01 | 0.08 | 0.17 | 1.580 | 1.074 | 80.56 | 19.1 |
| 7.5 | 1.59 | 0.89 | 1.28 | -0.03 | -0.02 | -0.15 | 3.30 | 3.55 | 3.58 | 0.02 | 0.00 | 0.01 | 1.573 | 1.105 | 84.01 | 19.9 |
| 7.6 | 1.43 | 0.59 | 1.37 | -0.03 | 0.03 | -0.03 | 3.56 | 3.52 | 3.52 | -0.02 | -0.01 | -0.09 | 1.557 | 1.136 | 87.51 | 20.6 |
| 7.7 | 0.99 | 0.28 | 1.29 | -0.01 | 0.03 | 0.02 | 3.67 | 3.25 | 3.39 | -0.03 | 0.05 | -0.05 | 1.482 | 1.160 | 90.52 | 21.3 |
| 7.8 | 0.75 | 0.46 | 1.39 | 0.01 | -0.04 | 0.09 | 3.42 | 2.84 | 3.18 | 0.00 | 0.04 | -0.01 | 1.437 | 1.095 | 86.55 | 19.7 |
| 7.9 | 0.66 | 0.75 | 1.56 | -0.02 | -0.05 | 0.08 | 3.31 | 3.03 | 3.12 | -0.01 | -0.02 | 0.09 | 1.466 | 1.076 | 86.18 | 19.3 |
| 8.0 | 0.51 | 0.38 | 1.68 | -0.01 | 0.00 | -0.02 | 3.20 | 3.31 | 3.22 | -0.02 | -0.03 | 0.13 | 1.451 | 1.118 | 90.62 | 20.5 |
| 8.1 | 0.31 | 0.00 | 1.71 | -0.01 | 0.00 | -0.05 | 3.01 | 2.91 | 3.26 | -0.01 | -0.01 | 0.06 | 1.379 | 1.109 | 91.06 | 21.0 |
| 8.2 | 0.24 | 0.12 | 1.78 | 0.00 | -0.01 | -0.04 | 2.64 | 2.56 | 3.53 | -0.01 | -0.03 | 0.08 | 1.361 | 1.069 | 88.84 | 20.2 |
| 8.3 | 0.45 | 0.15 | 1.36 | -0.01 | 0.01 | -0.13 | 2.28 | 2.48 | 3.77 | -0.01 | -0.04 | 0.11 | 1.336 | 1.065 | 89.58 | 19.5 |
| 8.4 | 0.80 | 0.10 | 0.93 | 0.00 | 0.04 | -0.21 | 2.30 | 2.25 | 3.49 | -0.03 | -0.04 | -0.02 | 1.296 | 1.034 | 88.06 | 18.7 |
| 8.5 | 0.77 | 0.20 | 0.84 | 0.02 | 0.07 | -0.15 | 2.52 | 1.98 | 3.05 | -0.03 | 0.00 | -0.14 | 1.262 | 0.996 | 85.81 | 17.8 |
| 8.6 | 0.61 | 0.44 | 1.14 | 0.05 | 0.02 | -0.06 | 2.43 | 1.78 | 2.73 | -0.02 | 0.04 | -0.18 | 1.257 | 0.921 | 80.27 | 15.7 |
| 8.7 | 0.54 | 0.68 | 1.37 | 0.02 | 0.01 | 0.05 | 2.28 | 1.80 | 2.93 | 0.05 | 0.00 | -0.18 | 1.295 | 0.902 | 79.52 | 15.0 |
| 8.8 | 0.61 | 0.70 | 1.18 | -0.02 | 0.03 | 0.09 | 2.08 | 1.82 | 2.93 | 0.00 | 0.01 | -0.08 | 1.275 | 0.893 | 79.64 | 14.7 |
| 8.9 | 0.64 | 0.86 | 1.30 | 0.01 | 0.02 | 0.03 | 1.97 | 1.65 | 2.76 | 0.00 | 0.04 | -0.09 | 1.276 | 0.834 | 75.19 | 13.2 |
| 9.0 | 0.85 | 1.12 | 1.40 | -0.01 | -0.01 | 0.15 | 1.78 | 1.77 | 2.87 | 0.01 | 0.03 | -0.16 | 1.331 | 0.804 | 73.33 | 12.4 |
| 9.1 | 0.98 | 1.15 | 1.29 | -0.01 | -0.02 | 0.26 | 1.91 | 1.88 | 2.93 | -0.01 | 0.01 | 0.01 | 1.353 | 0.828 | 76.40 | 12.9 |
| 9.2 | 0.99 | 1.26 | 1.34 | 0.00 | -0.02 | 0.15 | 1.80 | 1.98 | 2.84 | -0.01 | -0.01 | 0.12 | 1.362 | 0.810 | 75.49 | 12.5 |
| 9.3 | 1.16 | 1.17 | 1.38 | 0.00 | 0.02 | 0.10 | 1.84 | 2.21 | 3.02 | -0.01 | -0.03 | 0.11 | 1.396 | 0.844 | 79.54 | 13.3 |
| 9.4 | 1.19 | 0.99 | 1.18 | 0.01 | 0.05 | 0.08 | 1.85 | 2.18 | 3.09 | 0.00 | 0.04 | 0.15 | 1.367 | 0.867 | 82.60 | 13.8 |
| 9.5 | 1.35 | 0.97 | 1.08 | 0.01 | -0.03 | -0.02 | 1.86 | 2.10 | 3.04 | 0.00 | 0.06 | 0.17 | 1.366 | 0.855 | 82.29 | 13.6 |
| 9.6 | 1.46 | 0.87 | 0.89 | 0.00 | -0.05 | -0.03 | 2.09 | 2.15 | 3.10 | 0.03 | 0.00 | 0.13 | 1.368 | 0.895 | 87.10 | 14.7 |
| 9.7 | 1.24 | 0.73 | 0.60 | -0.03 | -0.02 | -0.13 | 2.35 | 1.91 | 2.87 | 0.01 | -0.02 | 0.16 | 1.301 | 0.913 | 89.75 | 15.1 |
| 9.8 | 0.93 | 0.87 | 0.61 | -0.02 | -0.01 | -0.20 | 2.23 | 1.80 | 2.57 | -0.02 | -0.03 | -0.01 | 1.255 | 0.877 | 87.13 | 14.2 |
| 9.9 | 0.86 | 0.85 | 0.68 | 0.00 | 0.01 | -0.07 | 1.98 | 1.65 | 2.39 | -0.01 | -0.01 | -0.09 | 1.216 | 0.825 | 82.75 | 12.9 |
| 10.0 | 0.96 | 1.17 | 0.79 | 0.00 | -0.01 | -0.02 | 1.78 | 1.47 | 2.24 | -0.02 | 0.00 | -0.04 | 1.233 | 0.742 | 75.22 | 11.0 |
| 10.1 | 1.17 | 1.46 | 0.96 | 0.03 | -0.01 | -0.06 | 1.71 | 1.72 | 2.17 | -0.01 | -0.03 | -0.06 | 1.307 | 0.714 | 73.13 | 10.5 |
| 10.2 | 1.28 | 1.35 | 1.05 | 0.02 | 0.03 | 0.01 | 1.89 | 2.07 | 2.22 | 0.03 | -0.02 | -0.14 | 1.347 | 0.765 | 79.10 | 11.6 |
| 10.3 | 1.16 | 1.05 | 1.10 | -0.02 | 0.02 | 0.15 | 1.95 | 2.07 | 2.25 | 0.01 | 0.00 | -0.09 | 1.317 | 0.793 | 82.74 | 12.2 |
| 10.4 | 1.06 | 0.93 | 1.08 | 0.01 | 0.03 | 0.17 | 1.91 | 1.86 | 2.32 | -0.02 | -0.01 | 0.05 | 1.284 | 0.790 | 83.31 | 12.1 |
| 10.5 | 1.06 | 1.06 | 1.01 | 0.02 | 0.03 | 0.09 | 1.73 | 1.65 | 2.28 | 0.02 | 0.03 | 0.14 | 1.264 | 0.747 | 79.53 | 11.0 |
| 10.6 | 1.16 | 1.22 | 1.02 | -0.02 | 0.01 | 0.00 | 1.69 | 1.72 | 2.21 | 0.02 | 0.01 | 0.14 | 1.289 | 0.726 | 78.05 | 10.6 |
| 10.7 | 1.16 | 1.19 | 1.06 | -0.01 | 0.02 | -0.03 | 1.64 | 1.74 | 2.27 | -0.01 | 0.03 | 0.11 | 1.292 | 0.729 | 79.11 | 10.6 |
| 10.8 | 1.28 | 1.27 | 0.86 | -0.01 | -0.02 | -0.08 | 1.52 | 1.74 | 2.25 | 0.00 | 0.04 | 0.09 | 1.284 | 0.716 | 78.34 | 10.5 |
| 10.9 | 1.48 | 1.28 | 0.84 | -0.02 | -0.03 | -0.08 | 1.56 | 1.86 | 1.97 | -0.02 | 0.00 | 0.02 | 1.295 | 0.694 | 76.64 | 10.2 |
| 11.0 | 1.58 | 1.05 | 1.00 | 0.00 | -0.02 | 0.00 | 1.72 | 1.86 | 1.85 | -0.02 | 0.00 | 0.04 | 1.303 | 0.696 | 77.60 | 10.2 |
| 11.1 | 1.52 | 1.10 | 1.10 | 0.00 | -0.01 | -0.06 | 1.90 | 1.58 | 1.81 | -0.03 | -0.02 | 0.14 | 1.304 | 0.676 | 76.08 | 9.6 |
| 11.5 | 1.67 | 1.42 | 1.62 | 0.00 | 0.01 | -0.09 | 1.66 | 1.62 | 1.75 | 0.00 | -0.01 | -0.06 | 1.391 | 0.602 | 70.22 | 8.5 |
| 12.0 | 1.35 | 1.51 | 1.41 | 0.02 | 0.00 | -0.01 | 1.94 | 1.65 | 2.43 | 0.02 | 0.00 | -0.13 | 1.392 | 0.720 | 87.55 | 10.8 |
| 12.5 | 1.45 | 1.32 | 1.56 | 0.00 | -0.01 | 0.17 | 2.21 | 1.98 | 2.32 | -0.02 | 0.01 | 0.01 | 1.423 | 0.762 | 96.49 | 11.8 |
| 13.0 | 1.39 | 1.28 | 0.56 | 0.03 | 0.01 | -0.05 | 1.93 | 1.82 | 2.39 | -0.01 | 0.01 | -0.02 | 1.302 | 0.785 | 103.45 | 12.3 |
| 13.5 | 1.16 | 1.37 | 0.95 | 0.00 | 0.00 | -0.10 | 1.84 | 1.78 | 1.76 | 0.00 | 0.00 | 0.06 | 1.283 | 0.699 | 95.63 | 10.1 |
| 14.0 | 1.55 | 1.73 | 1.25 | 0.01 | -0.01 | -0.04 | 1.91 | 2.08 | 1.87 | 0.01 | 0.02 | -0.03 | 1.411 | 0.692 | 98.17 | 10.4 |
| 14.5 | 1.60 | 1.55 | 1.32 | 0.00 | 0.01 | -0.09 | 2.49 | 2.40 | 2.58 | -0.01 | 0.01 | -0.02 | 1.482 | 0.840 | 123.48 | 13.7 |
| 15.0 | 0.96 | 1.04 | 0.70 | 0.01 | -0.01 | 0.11 | 2.60 | 2.31 | 2.63 | 0.01 | 0.03 | -0.01 | 1.336 | 0.941 | 143.13 | 15.8 |
| 15.5 | 1.03 | 1.12 | 0.80 | -0.03 | 0.00 | 0.06 | 2.16 | 2.31 | 2.10 | 0.01 | 0.00 | 0.06 | 1.301 | 0.842 | 132.21 | 13.4 |
| 16.0 | 0.75 | 0.78 | 0.49 | 0.00 | 0.00 | -0.04 | 2.55 | 2.51 | 2.46 | 0.01 | 0.00 | 0.01 | 1.279 | 0.980 | 158.98 | 16.9 |
| 16.5 | 0.53 | 0.52 | 0.49 | -0.01 | -0.02 | 0.01 | 2.25 | 2.21 | 2.16 | -0.01 | -0.01 | 0.03 | 1.179 | 0.936 | 156.60 | 16.2 |
| 17.0 | 0.53 | 0.63 | 0.52 | 0.01 | 0.01 | -0.03 | 2.21 | 2.13 | 2.06 | 0.00 | 0.01 | -0.01 | 1.175 | 0.907 | 156.31 | 15.4 |
| 17.5 | 0.57 | 0.52 | 0.54 | -0.01 | 0.00 | -0.02 | 2.10 | 2.23 | 2.37 | 0.01 | -0.01 | -0.02 | 1.192 | 0.936 | 166.06 | 16.1 |
| 18.0 | 0.35 | 0.39 | -0.10 | 0.01 | 0.00 | 0.07 | 2.44 | 2.57 | 2.29 | 0.00 | 0.04 | 0.11 | 1.152 | 1.056 | 192.71 | 20.1 |
| 18.5 | 0.01 | -0.06 | -0.14 | -0.03 | 0.01 | 0.03 | 2.26 | 2.15 | 1.89 | 0.02 | -0.01 | 0.02 | 1.009 | 1.040 | 195.10 | 21.2 |
| 19.0 | 0.02 | -0.07 | -0.24 | 0.02 | 0.00 | 0.01 | 1.99 | 1.91 | 1.71 | 0.00 | -0.01 | 0.04 | 0.942 | 0.992 | 191.03 | 20.9 |
| 19.5 | -0.41 | -0.20 | -0.23 | -0.01 | 0.02 | -0.04 | 1.84 | 1.84 | 1.54 | -0.01 | 0.02 | 0.00 | 0.861 | 1.010 | 199.68 | 23.2 |
| 20.0 | -0.42 | -0.28 | -0.27 | 0.03 | 0.01 | -0.05 | 1.42 | 1.68 | 1.41 | 0.01 | 0.00 | -0.02 | 0.780 | 0.965 | 195.71 | 24.1 |
| 20.5 | -0.28 | -0.39 | -0.23 | 0.00 | 0.00 | 0.01 | 1.27 | 1.47 | 1.20 | -0.02 | 0.01 | -0.01 | 0.723 | 0.908 | 188.61 | 23.7 |
| 21.0 | -0.21 | -0.38 | -0.12 | -0.01 | 0.01 | 0.03 | 1.18 | 1.16 | 1.14 | 0.01 | 0.02 | 0.02 | 0.688 | 0.843 | 179.39 | 22.7 |
| 21.5 | -0.16 | -0.25 | -0.17 | 0.00 | 0.00 | -0.01 | 1.12 | 1.06 | 1.08 | 0.02 | 0.00 | 0.03 | 0.674 | 0.805 | 175.42 | 21.9 |
| 22.0 | -0.24 | -0.28 | -0.17 | -0.01 | 0.00 | -0.02 | 1.15 | 1.05 | 1.07 | -0.01 | 0.00 | -0.01 | 0.663 | 0.820 | 182.88 | 22.9 |
| 22.5 | -0.24 | -0.14 | -0.19 | 0.00 | 0.00 | -0.03 | 0.96 | 0.88 | 0.95 | 0.00 | 0.01 | -0.02 | 0.616 | 0.754 | 171.92 | 22.5 |

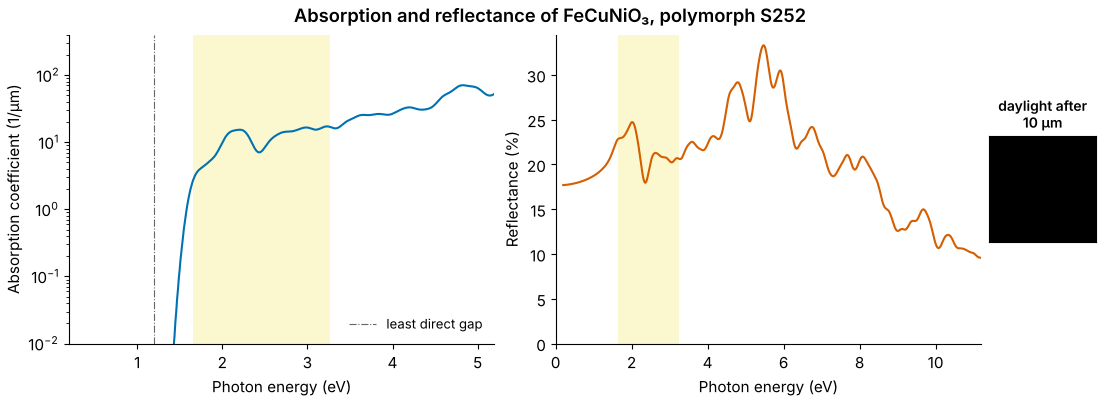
The absorption coefficient of the mean permittivity (left), and the reflectance face on as a mean over polarisations, smoothed by 0.05 eV (middle), moved up by 0.64 eV to HSE06's gap. Yellow marks the visible range. The square is the colour of daylight after 10 µm of the crystal, with no loss to reflection.

Daylight that has passed 10 µm of the crystal has the CIELAB coordinates L* 0, a* 0, b* 0, which is black. With no shift it has L* 0, a* 0, b* 0, which is black. Daylight and the eye are the CIE's standards, D65 and the observer of 1931.

These are the most prominent peaks of the mean ε₂ between bands below 11 eV, after smoothing by 0.1 eV. The shares are those of the transitions within 0.25 eV of each, by the shells on which they start and end.

| Energy (eV) | ε₂ | Largest shares |
| --- | --- | --- |
| 2.14 | 3.29 | Cu d → Fe d 64% and O p → Fe d 9% |
| 4.78 | 6.89 | Cu d → Cu p 18%, Cu d → Fe d 14% and Cu d → O p 13% |
| 5.42 | 7.62 | Ni d → Fe d 14%, Cu d → O p 11% and Cu d → Fe d 11% |

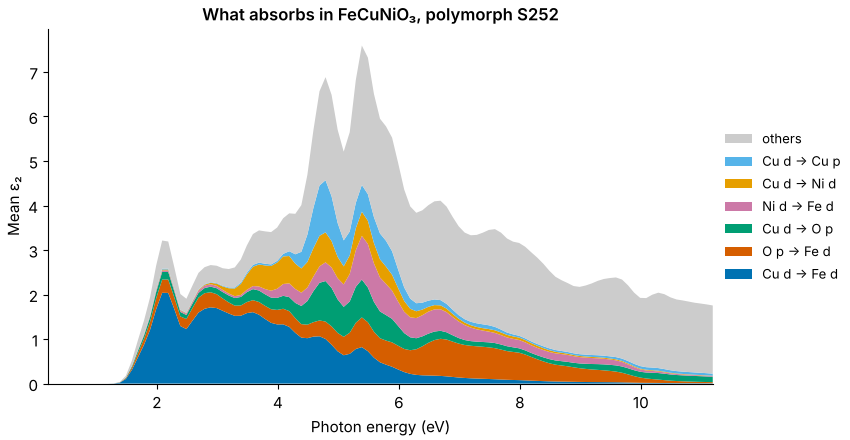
The mean ε₂, moved up by 0.64 eV to HSE06's gap, smoothed by 0.1 eV and split by the shells on which its transitions start and end. The shares are those at the coarser mesh's points, by the states' weights in the atoms' spheres.

#### Energy loss and films

A fast electron loses energy in proportion to −Im(1/ε), which peaks at a plasmon, where ε₁ passes through zero. A peak at which ε₁ stays far from zero comes from transitions between bands, and the main plasmon can lie above the range shown. Local fields, which are left out, move such peaks, and transitions above 30 eV count here only by their static part. The curve is highest near the end of its range, and isn't reliable there, since local fields can damp such a rise strongly and the calculated bands are running out.

A free-standing film of thickness d passes the share |(1 − r²) e^(iδ) / (1 − r² e^(2iδ))|² of the light, with r = (√ε − 1)/(√ε + 1) and δ = 2π √ε d/λ. The table gives it in %, for the mean permittivity.

| Wavelength (nm) | 50 nm | 200 nm | 1000 nm |
| --- | --- | --- | --- |
| 193 | 2.1 | 0.0 | 0.0 |
| 248 | 3.0 | 0.0 | 0.0 |
| 355 | 22.7 | 0.9 | 0.0 |
| 405 | 27.9 | 2.9 | 0.0 |
| 486 | 30.8 | 8.2 | 0.0 |
| 589 | 23.9 | 3.5 | 0.0 |
| 656 | 32.1 | 18.7 | 0.2 |
| 1064 | 64.3 | 98.5 | 74.2 |
| 1550 | 79.5 | 53.0 | 69.2 |
| 2500 | 91.0 | 51.3 | 99.2 |

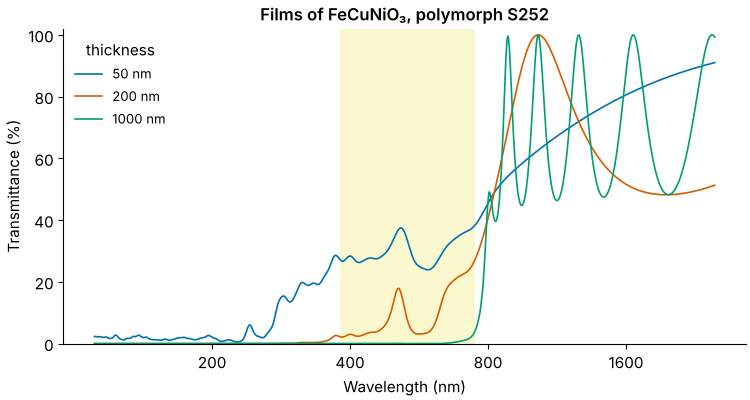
The transmittance of free-standing films of fine grains, with their interference fringes, moved up by 0.64 eV to HSE06's gap. Yellow marks the visible range.

#### Refractive index

Under the gap the principal indices are the roots of the tensor's eigenvalues, and the birefringence is the greatest less the least. The lattice's part, which lowers the index in the infrared, is left out.

| Wavelength (nm) | Least | Middle | Greatest | Mean | Birefringence |
| --- | --- | --- | --- | --- | --- |
| 1550 | 2.453 | 2.463 | 2.569 | 2.495 | 0.117 |
| 2500 | 2.426 | 2.435 | 2.537 | 2.466 | 0.111 |
| 5000 | 2.414 | 2.423 | 2.523 | 2.453 | 0.109 |

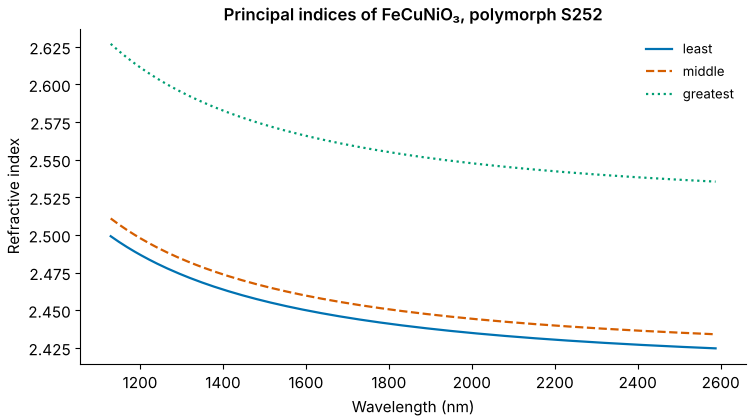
The three principal refractive indices where the crystal doesn't absorb by direct transitions, moved up by 0.64 eV to HSE06's gap. The lattice's part is left out.

Up to 0.90 eV the mean permittivity fits Sellmeier's form n² = 4.2005 + 1.8019 λ²/(λ² − 0.26704), with λ in µm, and misses by 6.0e-05 as a root mean square. From it come the group index, n − λ dn/dλ, and the dispersion of the group velocity, λ³/(2πc²) d²n/dλ². The lattice's part, which turns the dispersion negative in the infrared, is left out.

| Wavelength (nm) | Index | Group index | Dispersion (fs²/mm) |
| --- | --- | --- | --- |
| 1550 | 2.496 | 2.597 | 965 |
| 2500 | 2.466 | 2.500 | 477 |

#### As a solar absorber

A film of thickness d with a mirror behind it absorbs the share 1 − exp(−2αd) of each energy in the standard spectrum AM1.5G (ASTM G173, 1000 W/m²), which gives its short-circuit current J. Its dark current is taken as the emission of a perfect absorber with its gap of 1.1935 eV, without spin–orbit coupling, at 300 K: J₀ = 2πq (kT)³ (x² + 2x + 2) exp(−x)/(h³c²) = 5.43e-15 mA/cm², with q the electron's charge and x the gap over kT. So a weak edge lowers the current, and isn't allowed to raise the open-circuit voltage, V = kT ln(J/J₀ + 1)/q. The efficiency is the greatest power on the diode's curve, J × V × the fill factor, over the sunlight's. All the sunlight above the gap would give 40.3 mA/cm² and 33.4%, which is Shockley and Queisser's limit. Defects, reflection and transport are left out.

| Thickness (nm) | J (mA/cm²) | Share of the light above the gap (%) | V (V) | Fill factor | Efficiency (%) |
| --- | --- | --- | --- | --- | --- |
| 50 | 14.68 | 36 | 0.919 | 0.874 | 11.8 |
| 100 | 20.06 | 50 | 0.927 | 0.875 | 16.3 |
| 200 | 23.95 | 59 | 0.931 | 0.876 | 19.5 |
| 500 | 26.74 | 66 | 0.934 | 0.876 | 21.9 |
| 1000 | 27.91 | 69 | 0.935 | 0.876 | 22.9 |
| 2000 | 28.82 | 71 | 0.936 | 0.876 | 23.6 |
| 5000 | 29.83 | 74 | 0.937 | 0.876 | 24.5 |

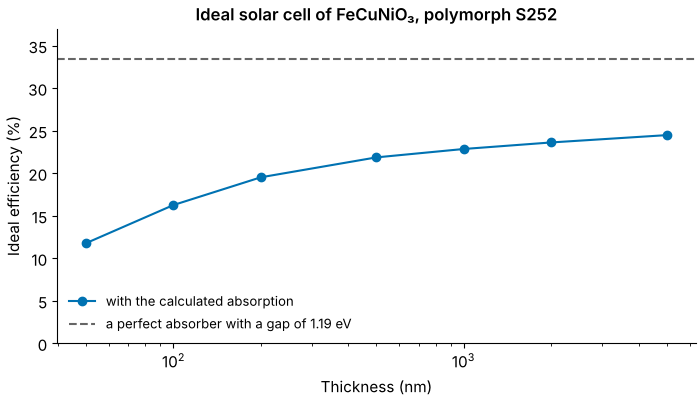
An ideal solar cell's efficiency against the film's thickness, with two passes of the light and a perfect absorber's dark current.

#### Error bars

Each value was found again from the coarser mesh's spectrum, and with the gap raised by its own error bar. Its error bar is the root of the sum of the two changes' squares. That covers the sampling of the Brillouin zone alone, and not along a₃, where both meshes have the same count. The last column has each value with r²SCAN+rVV10+U's own gap, and so shows how much it hangs on the functional. Neither covers excitons, local fields or the lattice's motion.

|  | Finer mesh | Coarser mesh | Gap raised by its error bar | ± | With no shift |
| --- | --- | --- | --- | --- | --- |
| Mean electronic permittivity after the shift | 6.002 | 6.045 | 5.936 | 0.079 | 6.845 |
| Least principal permittivity | 5.810 | 5.777 | 5.748 | 0.070 | 6.596 |
| Greatest principal permittivity | 6.343 | 6.218 | 6.269 | 0.144 | 7.285 |
| Mean index at 1550 nm | 2.4950 | 2.5017 | 2.4782 | 0.0180 | – |
| Birefringence at 1550 nm without local fields | 0.1165 | 0.0978 | 0.1140 | 0.0188 | – |
| Energy at which absorption first reaches 1 per µm (eV) | 1.581 | 1.617 | 1.642 | 0.071 | 0.975 |
| Absorption 0.5 eV above the least direct gap (1/µm) | 3.50 | 3.07 | 3.64 | 0.46 | 2.14 |
| Absorption 1 eV above the least direct gap (1/µm) | 15.35 | 16.07 | 15.82 | 0.86 | 10.63 |
| Ideal solar efficiency of a 500 nm film (%) | 21.87 | 20.24 | 21.64 | 1.64 | 12.94 |
| Ideal solar efficiency of a 2 µm film (%) | 23.62 | 22.35 | 23.35 | 1.30 | 13.70 |
| Solar limit of a perfect absorber with the same gap (%) | 33.38 | 33.38 | 32.98 | 0.40 | 17.31 |
| Reflectance at 589 nm (%) | 24.04 | 26.87 | 24.95 | 2.97 | 21.56 |

The error bar of HSE06's gaps is the 0.0637 eV between its two meshes, and covers the mesh alone.

#### Limits

The r²SCAN+U run that is the reference for spin–orbit coupling has a gap of 0.41 eV, against the spectrum's 0.56. A band edge that the spectrum's search missed, which is given below, explains most of that.

The band edges were sought only at the meshes' points, so the gaps are upper limits, which the error bars don't cover.

The shift rests on HSE06. Another hybrid can give another gap, which the error bars don't cover.

Local fields differ between the axes, so they can change the birefringence by far more than its error bar here. A self-consistent response to a field includes them, and this spectrum doesn't.

Gaussians at a few k-points give the absorption just above the edge as separate bumps, and what they spill under the least direct gap is cut from ε₂ but kept in ε₁. So the onset and any thin film's efficiency are rough.

Transitions within an open shell (d–d or f–f), which are weak but can set a crystal's colour, aren't described by independent electrons. Nor are the multiplets and the pull of a hole left in such a shell, so an edge that starts on one is rough.

The shift is matched to the least gap, which is indirect at HSE06's points but not at the spectrum's. HSE06's own least direct gap within one spin is 1.33 eV at its few points, against 1.20 eV after that shift. The spectrum therefore probably starts too low, and the values with the shift matched to 1.33 eV are the likelier for the onset, colour and any solar efficiency. These are HSE06's levels at that gap.

```
 spin component 1
 k-point     1 :       0.0000    0.0000    0.0000
  band No.  band energies     occupation
    251       5.0948      1.00000
    252       5.5064      1.00000
    253       6.8318      0.00000
    254       6.9014      0.00000
```

That gap is 6.8318 − 5.5064 = 1.325 eV, so the shift that matches it is 1.325 − 0.559 = 0.77 eV. The same spectrum was read again with that shift. The other tables and the pictures keep the first one.

| Quantity | Matched to the least gap | Matched to the least direct gap |
| --- | --- | --- |
| Shift (eV) | 0.64 | 0.77 |
| Least direct gap (eV) | 1.20 | 1.33 |
| Energy at which absorption first reaches 1 per µm (eV) | 1.58 | 1.70 |
| Mean permittivity | 6.00 | 5.87 |
| Mean index at 1550 nm | 2.495 | 2.462 |
| Ideal solar efficiency of a 500 nm film (%) | 21.9 | 18.6 |
| Ideal solar efficiency of a 2 µm film (%) | 23.6 | 20.1 |
| Colour of daylight after 10 µm (CIELAB) | L* 0, a* 0, b* 0 | L* 0, a* 0, b* 0 |





Further known sources of error: the limited number of empty bands.
